# Simulated properties of Th4Sc2Pd2O13, polymorph F2

The nominal charges in Th4Sc2Pd2O13 are Th +4, Sc +3, Pd +2 and O -2. A structure search gave the polymorphs and their orderings their names. PET-MAD and PET-OMat are open learned potentials, and are named wherever they're used. Our DFT code, like VASP, is a plane-wave DFT code. These logs supplement a report on the compound, whose other calculations supply the inputs that aren't derived here.

F2-1, one ordering of polymorph F2, as relaxed in r²SCAN+rVV10 with no U, in fractional coordinates:
P-1; a 3.873, b 12.017, c 12.379, α 90.6, β 99.0, γ 98.9
Th 1a 0.000 0.000 0.000
Th 2i 0.588 0.271 0.898
Th 2i 0.352 0.972 0.731
Th 2i 0.944 0.240 0.620
Th 1h 0.500 0.500 0.500
Sc 2i 0.169 0.267 0.161
Sc 2i 0.180 0.504 0.779
Pd 1c 0.000 0.500 0.000
Pd 2i 0.564 0.267 0.374
Pd 1f 0.500 0.000 0.500
O 2i 0.845 0.037 0.639
O 2i 0.705 0.227 0.232
O 2i 0.218 0.626 0.913
O 2i 0.031 0.451 0.608
O 2i 0.074 0.326 0.796
O 2i 0.885 0.914 0.825
O 2i 0.458 0.183 0.716
O 2i 0.417 0.304 0.519
O 2i 0.111 0.212 0.997
O 2i 0.669 0.463 0.858
O 2i 0.490 0.065 0.907
O 2i 0.617 0.604 0.707
O 2i 0.774 0.136 0.442
Th has 8 O at 2.32–2.78 Å; Sc has 6 O at 2.10–2.34 Å; Pd has 4 O at 2.00–2.04 Å.
By those neighbours, the Th polyhedra share corners and edges with one another and form a three-dimensional network; the Sc polyhedra share corners with one another and form chains; the Pd polyhedra share corners with one another and form isolated groups. All the bonds between cations and anions together form a three-dimensional network.

A calculation below may use another cell or other axes, or relax the structure again.

## Magnetism of Th4Sc2Pd2O13, polymorph F2

These runs look for the magnetic ground state. They fix a Hubbard U, try several fillings of the open shells, and go on to compare spin orders where there are any to compare.

Starting structure, polymorph F2 (state F2-1), as r²SCAN+rVV10 relaxed it
atoms  volume (Å³ an atom)
42     13.376

Our DFT code, linear response in r²SCAN+U, polymorph F2, in a first state, with U in = Pd 4.0 eV, cell repeated 2×1×1
Crystal: 84 atoms, lattice volume = 1123.579 Å³
Pd (atom 30 and its equivalents): n₀ = 8.7942, χ₀ = -0.1581 eV⁻¹, χ = -0.0919 eV⁻¹, U = 4.553 eV
Pd (atom 31 and its equivalents): n₀ = 8.7864, χ₀ = -0.1557 eV⁻¹, χ = -0.0916 eV⁻¹, U = 4.496 eV
Pd (atom 33 and its equivalents): n₀ = 8.7709, χ₀ = -0.1557 eV⁻¹, χ = -0.0913 eV⁻¹, U = 4.521 eV

U by element, polymorph F2. The U used comes from the state before the last search, as the mean over that element's sites, and the last column is how far it moves when recalculated in that search's lowest state
element  U used (eV)  from             change (eV)
Pd       4.52         linear response  no usable value

Occupation-matrix control in r²SCAN+U, polymorph F2, Pd with 8 electrons: 12 of 12 starts converged, and the lowest 12 end within 1 meV an ion of each other
above lowest (eV an ion)  gap (eV)  moments (μB)
0.0000                    3.10      Pd |m| 0.00 to 0.00

Our DFT code, U-ramping in r²SCAN+U, polymorph F2 (some columns)
ramp step   1: up U = 0.0000 eV  F+E_penalty+E_count = -157316.66774031 eV  (n_scf = 18, accepted)
ramp step   2: up U = 0.2500 eV  F+E_penalty+E_count = -157316.29272471 eV  (n_scf = 9, accepted)
ramp step   3: up U = 0.5000 eV  F+E_penalty+E_count = -157315.92037362 eV  (n_scf = 9, accepted)
ramp step   4: up U = 1.0000 eV  F+E_penalty+E_count = -157315.18340735 eV  (n_scf = 10, accepted)
ramp step   5: up U = 1.5000 eV  F+E_penalty+E_count = -157314.45634361 eV  (n_scf = 10, accepted)
ramp step   6: up U = 2.2500 eV  F+E_penalty+E_count = -157313.38328979 eV  (n_scf = 10, accepted)
ramp step   7: up U = 3.0000 eV  F+E_penalty+E_count = -157312.32996865 eV  (n_scf = 10, accepted)
ramp step   8: up U = 3.7500 eV  F+E_penalty+E_count = -157311.29499947 eV  (n_scf = 10, accepted)
ramp step   9: up U = 4.5000 eV  F+E_penalty+E_count = -157310.27710475 eV  (n_scf = 10, accepted)
ramp step  10: up U = 4.5200 eV  F+E_penalty+E_count = -157310.25018350 eV  (n_scf = 6, accepted)

The routes to the ground state at that U, polymorph F2. Each is named for its start, which the run is free to leave. The fillings tried have the nominal charge's count of electrons, or one within an electron of it. Where none of them beat the state that the search began with, an element's lowest filling is that state's
route                          E (eV)         gap (eV)  moments (μB)
lowest of all                  -157310.25018  3.1       Pd -0.00,-0.00,-0.00,+0.00
each element's lowest filling  -157310.25018  3.1       Pd +0.00,+0.00,+0.00,+0.00
Our code's search              -157310.25018  3.1       Pd +0.00,+0.00,+0.00,+0.00
U-ramping                      -157310.25018  3.1       Pd +0.00,-0.00,-0.00,-0.00

### Limits

An order is the lowest only among the collinear ones that were tried, and on the one state of the open shells that they started from. Any temperature is for classical spins with fitted couplings. For an open f shell that isn't half filled, those leave out the shell's large anisotropy, and the temperature is no prediction.

## Charges and bonding of Th4Sc2Pd2O13 in polymorph F2

Values are for ordering F2-1 (P-1) alone. It stands for 100% of this polymorph's weight at 300 K, which includes any orderings that have no DFT of their own.

Bader's analysis divides space at the surfaces across which the electron density has no gradient, so that each nucleus has a basin. The basins were found in the density of all electrons, rebuilt from the projector-augmented waves, with the weights of Yu and Trinkle in critic2. The smooth valence density was then added up in them, since a grid can't resolve the cusps at the nuclei.

The cell has 42 atoms, and these vectors in Å, which fix the axes x, y and z and all fractional coordinates: a₁ = (3.8727, 0.0009, -0.0001); a₂ = (-1.8689, 11.8707, -0.0039); a₃ = (-1.9300, -0.4301, 12.2201). The density is that of r²SCAN+rVV10 in VASP at 600 eV, on a 5×2×2 mesh of k-points, and is tabulated on a grid of 60×180×180 points.

```
       N       E                     dE             d eps       ncg     rms          rms(c)
DAV:   1    -0.101764989324E+04   -0.10176E+04   -0.25889E+01  8848   0.293E+01    0.107E+01
DAV:   2    -0.101687698720E+04    0.77291E+00   -0.93787E+00  9696   0.238E+01    0.101E+01
DAV:   3    -0.101669081391E+04    0.18617E+00   -0.17354E+00 10128   0.760E+00    0.449E+00
DAV:   4    -0.101654260175E+04    0.14821E+00   -0.58049E-01  9680   0.413E+00    0.238E+00
DAV:   5    -0.101648242678E+04    0.60175E-01   -0.25535E-01 10080   0.303E+00    0.842E-01
DAV:   6    -0.101648550957E+04   -0.30828E-02   -0.13548E-01  9674   0.171E+00    0.112E+00
DAV:   7    -0.101648498472E+04    0.52485E-03   -0.33994E-02 10504   0.987E-01    0.872E-01
DAV:   8    -0.101648517208E+04   -0.18736E-03   -0.11147E-02 10442   0.654E-01    0.496E-01
DAV:   9    -0.101648444715E+04    0.72493E-03   -0.42198E-03  9456   0.404E-01    0.332E-01
DAV:  10    -0.101648425209E+04    0.19505E-03   -0.41935E-03  9610   0.270E-01    0.114E-01
DAV:  11    -0.101648436037E+04   -0.10828E-03   -0.12242E-03  9096   0.172E-01    0.924E-02
DAV:  12    -0.101648439337E+04   -0.32995E-04   -0.26589E-04  9452   0.823E-02    0.401E-02
DAV:  13    -0.101648440521E+04   -0.11847E-04   -0.46652E-05  5768   0.510E-02
   1 F= -.10164844E+04 E0= -.10164844E+04  d E =-.113478E-57
```

This is critic2's table, with the atoms in order of atomic number. Volumes are in bohr³, each of 0.14818 Å³. The last column has the valence electrons in each basin, and the columns cp, ncp and mult, which label the sites, aren't used. Nor are Pop and Lap, the sums of the whole density and its Laplacian, which the cusps spoil.

```
* Integrated atomic properties
# Integrable properties 1 to 4
# Id   cp   ncp   Name  Z   mult     Volume            Pop             Lap          electrons
  1    1    1      O    8   --   7.88640955E+01  9.23820275E+00 -1.05509487E+00  7.24027325E+00
  2    2    2      O    8   --   8.09413086E+01  9.21199593E+00  1.42169192E+00  7.21773700E+00
  3    3    3      O    8   --   8.49452878E+01  9.24392509E+00  8.84079465E+01  7.24091525E+00
  4    4    4      O    8   --   9.28783780E+01  9.38455109E+00  1.65292211E+02  7.38640614E+00
  5    5    5      O    8   --   8.38203577E+01  9.32679769E+00  2.06424047E-01  7.36355596E+00
  6    6    6      O    8   --   8.20104249E+01  9.32309298E+00  4.47209838E+01  7.36251716E+00
  7    7    7      O    8   --   8.67648479E+01  9.38108796E+00 -1.25998047E+00  7.37382287E+00
  8    8    8      O    8   --   8.17558067E+01  9.23706042E+00 -1.26657349E+03  7.26417994E+00
  9    9    3      O    8   --   8.49452878E+01  9.24392509E+00  8.84079465E+01  7.24091525E+00
  10   10   9      O    8   --   9.08986088E+01  9.35530852E+00  2.81438512E+02  7.38569080E+00
  11   11   10     O    8   --   8.08656968E+01  9.18597535E+00  4.02796500E+01  7.21883093E+00
  12   12   11     O    8   --   8.76393504E+01  9.34778673E+00 -1.20630484E+02  7.38006694E+00
  13   13   12     O    8   --   8.77103943E+01  9.26025146E+00  4.01531012E+01  7.23252313E+00
  14   14   10     O    8   --   8.08656968E+01  9.18597535E+00  4.02796829E+01  7.21883093E+00
  15   15   2      O    8   --   8.09413086E+01  9.21199593E+00  1.42169192E+00  7.21773700E+00
  16   16   13     O    8   --   7.70277247E+01  9.04032548E+00 -1.57728911E+01  7.09392808E+00
  17   17   11     O    8   --   8.76393504E+01  9.34778673E+00 -1.20630480E+02  7.38006694E+00
  18   18   7      O    8   --   8.67648479E+01  9.38108796E+00 -1.25998047E+00  7.37382287E+00
  19   19   12     O    8   --   8.77103943E+01  9.26025146E+00  4.01530605E+01  7.23252313E+00
  20   20   5      O    8   --   8.38203577E+01  9.32679769E+00  2.06424047E-01  7.36355596E+00
  21   21   9      O    8   --   9.08986088E+01  9.35530852E+00  2.81438512E+02  7.38569080E+00
  22   22   13     O    8   --   7.70277247E+01  9.04032548E+00 -1.57728911E+01  7.09392808E+00
  23   23   8      O    8   --   8.17558067E+01  9.23706042E+00 -1.26657349E+03  7.26417994E+00
  24   24   1      O    8   --   7.88640955E+01  9.23820275E+00 -1.05508116E+00  7.24027325E+00
  25   25   4      O    8   --   9.28783780E+01  9.38455109E+00  1.65292210E+02  7.38640614E+00
  26   26   6      O    8   --   8.20104249E+01  9.32309298E+00  4.47209282E+01  7.36251716E+00
  27   27   14     Sc   21  --   6.01854022E+01  2.31244156E+01 -5.29055740E+00  8.91622011E+00
  28   28   15     Sc   21  --   6.11459249E+01  1.91845497E+01 -2.70605157E+01  8.90513369E+00
  29   29   14     Sc   21  --   6.01854022E+01  2.31244156E+01 -5.29055740E+00  8.91622011E+00
  30   30   15     Sc   21  --   6.11459249E+01  1.91845497E+01 -2.70605466E+01  8.90513369E+00
  31   31   16     Pd   46  --   1.10859574E+02  2.94179799E+02  3.56729527E+00  1.72546103E+01
  32   32   17     Pd   46  --   1.12000168E+02  4.41700244E+01 -2.73915174E+01  1.72198123E+01
  33   33   17     Pd   46  --   1.12000168E+02  4.41700244E+01 -2.73915174E+01  1.72198123E+01
  34   34   18     Pd   46  --   1.08939365E+02  2.94122778E+02 -9.42483595E+01  1.71990752E+01
  35   35   19     Th   90  --   1.13791346E+02  9.97148745E+03 -6.07112810E+02  9.24369704E+00
  36   36   20     Th   90  --   1.14524197E+02  8.06508393E+01  5.47343948E+01  9.23825799E+00
  37   37   21     Th   90  --   1.11333730E+02  8.65718619E+01 -2.46910978E+01  9.25450104E+00
  38   38   22     Th   90  --   1.13652577E+02  8.06828283E+01  8.00338041E+01  9.23659228E+00
  39   39   21     Th   90  --   1.11333730E+02  8.65718619E+01 -2.46910493E+01  9.25450104E+00
  40   40   23     Th   90  --   1.19623821E+02  9.97147740E+03  2.08386772E+03  9.24068441E+00
  41   41   22     Th   90  --   1.13652577E+02  8.06828283E+01  8.00338041E+01  9.23659228E+00
  42   42   20     Th   90  --   1.14524197E+02  8.06508393E+01  5.47343948E+01  9.23825799E+00
------------------------------------------------------------------------------------------------
  Sum                            3.79114267E+03  2.14411092E+04 -3.95426909E-08  3.67999997E+02
```

critic2 took 6.3 s, reading the grids included, with 16 threads (AMD EPYC).

The basins hold 368.000 of the cell's 368 valence electrons, and fill 561.79 of its 561.79 Å³. An atom's charge is the valence count that the calculation gives it, less the electrons N in its basin. Its radius is that of a sphere of the basin's volume.

| Site | Atoms | Fractional position | Valence | N | Charge (e) | Volume (Å³) | Radius (Å) |
| --- | --- | --- | --- | --- | --- | --- | --- |
| Th1 | 1 | 0.000 0.000 0.000 | 12 | 9.244 | +2.756 | 16.86 | 1.59 |
| Th2 | 2 | 0.588 0.271 0.898 | 12 | 9.238 | +2.762 | 16.97 | 1.59 |
| Th3 | 2 | 0.352 0.972 0.731 | 12 | 9.255 | +2.745 | 16.50 | 1.58 |
| Th4 | 2 | 0.944 0.239 0.620 | 12 | 9.237 | +2.763 | 16.84 | 1.59 |
| Th5 | 1 | 0.500 0.500 0.500 | 12 | 9.241 | +2.759 | 17.73 | 1.62 |
| Sc1 | 2 | 0.169 0.267 0.161 | 11 | 8.916 | +2.084 | 8.92 | 1.29 |
| Sc2 | 2 | 0.180 0.504 0.778 | 11 | 8.905 | +2.095 | 9.06 | 1.29 |
| Pd1 | 1 | 0.000 0.500 0.000 | 18 | 17.255 | +0.745 | 16.43 | 1.58 |
| Pd2 | 2 | 0.564 0.267 0.374 | 18 | 17.220 | +0.780 | 16.60 | 1.58 |
| Pd3 | 1 | 0.500 0.000 0.500 | 18 | 17.199 | +0.801 | 16.14 | 1.57 |
| O1 | 2 | 0.845 0.037 0.639 | 6 | 7.240 | -1.240 | 11.69 | 1.41 |
| O2 | 2 | 0.705 0.227 0.232 | 6 | 7.218 | -1.218 | 11.99 | 1.42 |
| O3 | 2 | 0.218 0.626 0.913 | 6 | 7.241 | -1.241 | 12.59 | 1.44 |
| O4 | 2 | 0.031 0.451 0.608 | 6 | 7.386 | -1.386 | 13.76 | 1.49 |
| O5 | 2 | 0.074 0.326 0.796 | 6 | 7.364 | -1.364 | 12.42 | 1.44 |
| O6 | 2 | 0.885 0.914 0.825 | 6 | 7.362 | -1.362 | 12.15 | 1.43 |
| O7 | 2 | 0.458 0.183 0.716 | 6 | 7.374 | -1.374 | 12.86 | 1.45 |
| O8 | 2 | 0.417 0.304 0.519 | 6 | 7.264 | -1.264 | 12.11 | 1.42 |
| O9 | 2 | 0.111 0.212 0.997 | 6 | 7.386 | -1.386 | 13.47 | 1.48 |
| O10 | 2 | 0.669 0.463 0.858 | 6 | 7.219 | -1.219 | 11.98 | 1.42 |
| O11 | 2 | 0.490 0.065 0.907 | 6 | 7.380 | -1.380 | 12.99 | 1.46 |
| O12 | 2 | 0.617 0.604 0.707 | 6 | 7.232 | -1.232 | 13.00 | 1.46 |
| O13 | 2 | 0.774 0.136 0.442 | 6 | 7.094 | -1.094 | 11.41 | 1.40 |

For an error bar the charges were found again in r²SCAN with lighter settings: 500 eV, a 3×1×1 mesh, a grid of 48×144×150 points and no rVV10.

```
* Integrated atomic properties
# Integrable properties 1 to 4
# Id   cp   ncp   Name  Z   mult     Volume            Pop             Lap          electrons
  1    1    1      O    8   --   7.88184955E+01  9.18637173E+00  5.86101844E+01  7.24172221E+00
  2    2    2      O    8   --   8.09148959E+01  9.22970598E+00  3.67177103E+00  7.21916836E+00
  3    3    3      O    8   --   8.49240431E+01  9.23126604E+00  1.77542247E+02  7.24209528E+00
  4    4    4      O    8   --   9.28326007E+01  9.38940486E+00 -3.59823379E+02  7.38726605E+00
  5    5    5      O    8   --   8.38463315E+01  9.30821082E+00 -2.64512697E+00  7.36530214E+00
  6    6    6      O    8   --   8.20285983E+01  9.29568670E+00 -3.28954293E+02  7.36455565E+00
  7    7    7      O    8   --   8.67472133E+01  9.32899741E+00  7.84957514E+00  7.37515534E+00
  8    8    8      O    8   --   8.17402138E+01  9.41763057E+00 -2.20004804E+03  7.26598732E+00
  9    9    3      O    8   --   8.49240431E+01  9.23126604E+00  1.77542247E+02  7.24209528E+00
  10   10   9      O    8   --   9.08534821E+01  9.27732224E+00  1.57674792E+03  7.38627708E+00
  11   11   10     O    8   --   8.07997853E+01  9.20052093E+00  1.68506320E+01  7.21977731E+00
  12   12   11     O    8   --   8.75856757E+01  9.34041613E+00  4.72311445E+02  7.38148046E+00
  13   13   12     O    8   --   8.76430896E+01  9.28763448E+00  2.08429699E+02  7.23250534E+00
  14   14   10     O    8   --   8.07997853E+01  9.20052093E+00  1.68505584E+01  7.21977731E+00
  15   15   2      O    8   --   8.09148959E+01  9.22970598E+00  3.67177103E+00  7.21916836E+00
  16   16   13     O    8   --   7.71002330E+01  9.03954185E+00 -1.02319112E+02  7.09559928E+00
  17   17   11     O    8   --   8.75856757E+01  9.34041613E+00  4.72311453E+02  7.38148046E+00
  18   18   7      O    8   --   8.67472133E+01  9.32899741E+00  7.84957514E+00  7.37515534E+00
  19   19   12     O    8   --   8.76430896E+01  9.28763448E+00  2.08429665E+02  7.23250534E+00
  20   20   5      O    8   --   8.38463315E+01  9.30821082E+00 -2.64512697E+00  7.36530214E+00
  21   21   9      O    8   --   9.08534821E+01  9.27732224E+00  1.57674792E+03  7.38627708E+00
  22   22   13     O    8   --   7.71002330E+01  9.03954185E+00 -1.02319112E+02  7.09559928E+00
  23   23   8      O    8   --   8.17402138E+01  9.41763057E+00 -2.20004804E+03  7.26598732E+00
  24   24   1      O    8   --   7.88184955E+01  9.18637173E+00  5.86101446E+01  7.24172221E+00
  25   25   4      O    8   --   9.28326007E+01  9.38940486E+00 -3.59823379E+02  7.38726605E+00
  26   26   6      O    8   --   8.20285983E+01  9.29568670E+00 -3.28954260E+02  7.36455565E+00
  27   27   14     Sc   21  --   6.02991773E+01  1.82933038E+01  2.23984258E+00  8.91477568E+00
  28   28   15     Sc   21  --   6.12936335E+01  1.79549444E+01  2.45817797E+01  8.90424397E+00
  29   29   14     Sc   21  --   6.02991773E+01  1.82933038E+01  2.23984258E+00  8.91477568E+00
  30   30   15     Sc   21  --   6.12936335E+01  1.79549444E+01  2.45817985E+01  8.90424397E+00
  31   31   16     Pd   46  --   1.10780932E+02  5.14390587E+02  2.57343469E+02  1.72522576E+01
  32   32   17     Pd   46  --   1.11874782E+02  4.39060468E+01  1.10823264E+02  1.72172388E+01
  33   33   17     Pd   46  --   1.11874782E+02  4.39060468E+01  1.10823264E+02  1.72172388E+01
  34   34   18     Pd   46  --   1.08802276E+02  5.14332703E+02 -3.31268201E+01  1.71973402E+01
  35   35   19     Th   90  --   1.13847671E+02  1.86264668E+04 -4.27031670E+03  9.24111102E+00
  36   36   20     Th   90  --   1.14548346E+02  8.22210101E+01  1.18270028E+01  9.23566909E+00
  37   37   21     Th   90  --   1.11425478E+02  9.47337208E+01  4.86591893E+01  9.25185314E+00
  38   38   22     Th   90  --   1.13744296E+02  8.01256922E+01  1.43747683E+02  9.23446472E+00
  39   39   21     Th   90  --   1.11425478E+02  9.47337208E+01  4.86591506E+01  9.25185314E+00
  40   40   23     Th   90  --   1.19671048E+02  1.86264498E+04  4.30589562E+03  9.23901955E+00
  41   41   22     Th   90  --   1.13744296E+02  8.01256922E+01  1.43747683E+02  9.23446472E+00
  42   42   20     Th   90  --   1.14548346E+02  8.22210101E+01  1.18270028E+01  9.23566909E+00
------------------------------------------------------------------------------------------------
  Sum                            3.79114267E+03  3.91971747E+04 -2.66503655E-08  3.68000003E+02
```

critic2 took 4.5 s, reading the grids included, with 16 threads (Intel(R) Xeon(R) Processor @ 2.80GHz).

Then they were found with those settings in the hybrid HSE06.

```
       N       E                     dE             d eps       ncg     rms          rms(c)
DAV:   1    -0.441909334989E+03   -0.44191E+03   -0.12976E+01  1328   0.174E+01    0.135E+01
DAV:   2    -0.442161631918E+03   -0.25230E+00   -0.15048E+00  1664   0.723E+00    0.115E+01
DAV:   3    -0.442145532399E+03    0.16100E-01   -0.15739E-01  1648   0.216E+00    0.977E+00
DAV:   4    -0.442119748421E+03    0.25784E-01   -0.27428E-02  1496   0.106E+00    0.725E+00
DAV:   5    -0.442104914475E+03    0.14834E-01   -0.93327E-03  1216   0.534E-01    0.551E+00
DAV:   6    -0.442097608599E+03    0.73059E-02   -0.54560E-03   800   0.424E-01    0.411E+00
DAV:   7    -0.442094369054E+03    0.32395E-02   -0.61666E-03  1024   0.364E-01    0.301E+00
DAV:   8    -0.442092857046E+03    0.15120E-02   -0.16174E-03   584   0.365E-01    0.225E+00
DAV:   9    -0.442092257566E+03    0.59948E-03   -0.32191E-03   680   0.355E-01    0.167E+00
DAV:  10    -0.442092030652E+03    0.22691E-03   -0.13799E-03   584   0.342E-01    0.125E+00
DAV:  11    -0.442091948222E+03    0.82430E-04   -0.11009E-03   560   0.325E-01    0.937E-01
DAV:  12    -0.442091955863E+03   -0.76406E-05   -0.10071E-03   560   0.315E-01    0.702E-01
DAV:  13    -0.442092004792E+03   -0.48929E-04   -0.91648E-04   560   0.298E-01    0.528E-01
DAV:  14    -0.442092121007E+03   -0.11622E-03   -0.13203E-03   552   0.286E-01
   1 F= -.44209212E+03 E0= -.44209212E+03  d E =-.468220E-20
```

```
* Integrated atomic properties
# Integrable properties 1 to 4
# Id   cp   ncp   Name  Z   mult     Volume            Pop             Lap          electrons
  1    1    1      O    8   --   7.93103935E+01  9.21311336E+00  7.86591025E+01  7.26783108E+00
  2    2    2      O    8   --   8.14371019E+01  9.26274963E+00  4.26767388E+00  7.25177099E+00
  3    3    3      O    8   --   8.54890554E+01  9.26412519E+00  1.49020965E+02  7.27456905E+00
  4    4    4      O    8   --   9.33619678E+01  9.41941137E+00 -5.07799213E+02  7.41669726E+00
  5    5    5      O    8   --   8.43118833E+01  9.33926266E+00  1.41785170E-01  7.39559453E+00
  6    6    6      O    8   --   8.24820419E+01  9.32594757E+00 -3.47276385E+02  7.39399596E+00
  7    7    7      O    8   --   8.72028975E+01  9.35658365E+00  9.52959532E+00  7.40192058E+00
  8    8    8      O    8   --   8.23002682E+01  9.44548449E+00 -2.30740598E+03  7.29351933E+00
  9    9    3      O    8   --   8.54890571E+01  9.26412633E+00  1.49016786E+02  7.27456974E+00
  10   10   9      O    8   --   9.13420698E+01  9.30642721E+00  1.73065939E+03  7.41473049E+00
  11   11   10     O    8   --   8.13431898E+01  9.23480013E+00  4.32254147E+00  7.25355629E+00
  12   12   11     O    8   --   8.80187268E+01  9.36686434E+00  5.08619960E+02  7.40724579E+00
  13   13   12     O    8   --   8.82327156E+01  9.32114024E+00  1.89087463E+02  7.26581849E+00
  14   14   10     O    8   --   8.13431875E+01  9.23479903E+00  4.32282875E+00  7.25355528E+00
  15   15   2      O    8   --   8.14370970E+01  9.26275104E+00  4.26767849E+00  7.25177167E+00
  16   16   13     O    8   --   7.77777932E+01  9.07148268E+00 -1.38729440E+02  7.12692819E+00
  17   17   11     O    8   --   8.80187410E+01  9.36686407E+00  5.08620560E+02  7.40724582E+00
  18   18   7      O    8   --   8.72029121E+01  9.35658386E+00  9.52959361E+00  7.40192105E+00
  19   19   12     O    8   --   8.82327282E+01  9.32114016E+00  1.89084409E+02  7.26581859E+00
  20   20   5      O    8   --   8.43118721E+01  9.33926187E+00  1.41635779E-01  7.39559339E+00
  21   21   9      O    8   --   9.13420724E+01  9.30642579E+00  1.73065909E+03  7.41472938E+00
  22   22   13     O    8   --   7.77777779E+01  9.07148268E+00 -1.38730489E+02  7.12692782E+00
  23   23   8      O    8   --   8.23002556E+01  9.44548443E+00 -2.30739833E+03  7.29351957E+00
  24   24   1      O    8   --   7.93103987E+01  9.21311282E+00  7.86601291E+01  7.26783102E+00
  25   25   4      O    8   --   9.33619486E+01  9.41941132E+00 -5.07787517E+02  7.41669694E+00
  26   26   6      O    8   --   8.24820642E+01  9.32594840E+00 -3.47275909E+02  7.39399803E+00
  27   27   14     Sc   21  --   5.96149905E+01  1.82340474E+01  4.73570573E+00  8.85610740E+00
  28   28   15     Sc   21  --   6.05885387E+01  1.78952991E+01  3.83837287E+01  8.84527935E+00
  29   29   14     Sc   21  --   5.96149882E+01  1.82340498E+01  4.73586792E+00  8.85610787E+00
  30   30   15     Sc   21  --   6.05885436E+01  1.78953006E+01  3.83817204E+01  8.84528067E+00
  31   31   16     Pd   46  --   1.09876529E+02  5.14376074E+02  2.21379342E+02  1.72300625E+01
  32   32   17     Pd   46  --   1.10981755E+02  4.38827906E+01  1.56462279E+02  1.71941405E+01
  33   33   17     Pd   46  --   1.10981786E+02  4.38827921E+01  1.56463607E+02  1.71941394E+01
  34   34   18     Pd   46  --   1.07893600E+02  5.14313153E+02 -1.84443356E+01  1.71703153E+01
  35   35   19     Th   90  --   1.12950156E+02  1.86265491E+04 -4.58265890E+03  9.18884148E+00
  36   36   20     Th   90  --   1.13650599E+02  8.21649602E+01  8.82395355E+00  9.18115502E+00
  37   37   21     Th   90  --   1.10575678E+02  9.46769214E+01  5.02860736E+01  9.19610271E+00
  38   38   22     Th   90  --   1.12847986E+02  8.00683839E+01  1.19467834E+02  9.17840892E+00
  39   39   21     Th   90  --   1.10575673E+02  9.46769142E+01  5.02862686E+01  9.19610349E+00
  40   40   23     Th   90  --   1.18683023E+02  1.86265291E+04  4.87719946E+03  9.18003597E+00
  41   41   22     Th   90  --   1.12847999E+02  8.00683802E+01  1.19467996E+02  9.17841024E+00
  42   42   20     Th   90  --   1.13650606E+02  8.21649922E+01  8.82148991E+00  9.18115546E+00
------------------------------------------------------------------------------------------------
  Sum                            3.79114267E+03  3.91974671E+04 -1.38398928E-08  3.68000003E+02
```

The error bar is the root of the sum of the squares of the two changes in each element's mean. It covers the settings and the choice between these two functionals, and not the choice of how to divide space.

| Element | First run (e) | Lighter settings (e) | HSE06 (e) | ± |
| --- | --- | --- | --- | --- |
| Th | +2.757 | +2.759 | +2.815 | 0.056 |
| Sc | +2.089 | +2.091 | +2.149 | 0.059 |
| Pd | +0.777 | +0.779 | +0.803 | 0.024 |
| O | -1.289 | -1.291 | -1.320 | 0.030 |

Hirshfeld's rule divides space otherwise. It shares the density at each point among the atoms in proportion to their free, neutral densities, and usually gives smaller charges. Here it was applied to the smooth valence density of the first run.

```
* Integrated atomic properties
# Integrable properties 1 to 4
# Id   cp   ncp   Name  Z   mult     Volume            Pop             Lap          electrons
  1    1    1      O    8   --   4.93485084E+01  8.32679451E+00 -2.62074735E+00  6.32391121E+00
  2    2    2      O    8   --   5.08140850E+01  8.33710341E+00 -2.43824236E+00  6.34225123E+00
  3    3    3      O    8   --   5.27462912E+01  8.34744540E+00 -2.39183163E+00  6.34480652E+00
  4    4    4      O    8   --   5.22862269E+01  8.34949697E+00 -3.06910164E+00  6.34850695E+00
  5    5    5      O    8   --   4.88809853E+01  8.30101403E+00 -3.02161351E+00  6.33352438E+00
  6    6    6      O    8   --   4.81752523E+01  8.29392110E+00 -3.13125757E+00  6.32825630E+00
  7    7    7      O    8   --   4.93453575E+01  8.33356943E+00 -3.13095915E+00  6.32082339E+00
  8    8    8      O    8   --   5.02845259E+01  8.30748827E+00 -2.78943206E+00  6.32980532E+00
  9    9    3      O    8   --   5.27462912E+01  8.34744540E+00 -2.39183163E+00  6.34480652E+00
  10   10   9      O    8   --   5.08879584E+01  8.31379063E+00 -3.03976443E+00  6.34105578E+00
  11   11   10     O    8   --   5.09466880E+01  8.31247943E+00 -2.38380659E+00  6.34408833E+00
  12   12   11     O    8   --   4.87705972E+01  8.28405795E+00 -3.28350178E+00  6.31042320E+00
  13   13   12     O    8   --   5.41992857E+01  8.37648599E+00 -2.42210164E+00  6.34952920E+00
  14   14   10     O    8   --   5.09466880E+01  8.31247943E+00 -2.38380659E+00  6.34408833E+00
  15   15   2      O    8   --   5.08140850E+01  8.33710341E+00 -2.43824236E+00  6.34225123E+00
  16   16   13     O    8   --   5.23246649E+01  8.27173074E+00 -2.09157600E+00  6.32230347E+00
  17   17   11     O    8   --   4.87705972E+01  8.28405795E+00 -3.28350178E+00  6.31042320E+00
  18   18   7      O    8   --   4.93453575E+01  8.33356943E+00 -3.13095915E+00  6.32082339E+00
  19   19   12     O    8   --   5.41992857E+01  8.37648599E+00 -2.42210164E+00  6.34952920E+00
  20   20   5      O    8   --   4.88809853E+01  8.30101403E+00 -3.02161351E+00  6.33352438E+00
  21   21   9      O    8   --   5.08879584E+01  8.31379063E+00 -3.03976443E+00  6.34105578E+00
  22   22   13     O    8   --   5.23246649E+01  8.27173074E+00 -2.09157600E+00  6.32230347E+00
  23   23   8      O    8   --   5.02845259E+01  8.30748827E+00 -2.78943206E+00  6.32980532E+00
  24   24   1      O    8   --   4.93485084E+01  8.32679451E+00 -2.62074735E+00  6.32391121E+00
  25   25   4      O    8   --   5.22862269E+01  8.34949697E+00 -3.06910164E+00  6.34850695E+00
  26   26   6      O    8   --   4.81752523E+01  8.29392110E+00 -3.13125757E+00  6.32825630E+00
  27   27   14     Sc   21  --   1.22448735E+02  2.47432038E+01  4.45024289E+00  1.05228227E+01
  28   28   15     Sc   21  --   1.24908995E+02  2.08029399E+01  4.59478385E+00  1.05120457E+01
  29   29   14     Sc   21  --   1.22448735E+02  2.47432038E+01  4.45024289E+00  1.05228227E+01
  30   30   15     Sc   21  --   1.24908995E+02  2.08029399E+01  4.59478385E+00  1.05120457E+01
  31   31   16     Pd   46  --   1.03043094E+02  2.94314621E+02 -1.37093916E+00  1.73939078E+01
  32   32   17     Pd   46  --   1.05934094E+02  4.43534045E+01 -3.03981810E-01  1.74069221E+01
  33   33   17     Pd   46  --   1.05934094E+02  4.43534045E+01 -3.03981810E-01  1.74069221E+01
  34   34   18     Pd   46  --   1.04760850E+02  2.94321609E+02 -1.15929236E+00  1.73998909E+01
  35   35   19     Th   90  --   1.90278583E+02  9.97360310E+03  7.55541455E+00  1.13743868E+01
  36   36   20     Th   90  --   1.94546834E+02  8.28270928E+01  6.75649933E+00  1.14306384E+01
  37   37   21     Th   90  --   1.91142726E+02  8.88147929E+01  7.14189385E+00  1.15119085E+01
  38   38   22     Th   90  --   1.95958274E+02  8.29077474E+01  6.92675267E+00  1.14738919E+01
  39   39   21     Th   90  --   1.91142726E+02  8.88147929E+01  7.14189384E+00  1.15119085E+01
  40   40   23     Th   90  --   2.05159974E+02  9.97366075E+03  7.47030633E+00  1.14367818E+01
  41   41   22     Th   90  --   1.95958274E+02  8.29077474E+01  6.92675267E+00  1.14738919E+01
  42   42   20     Th   90  --   1.94546834E+02  8.28270928E+01  6.75649933E+00  1.14306384E+01
------------------------------------------------------------------------------------------------
  Sum                            3.79114267E+03  2.14411092E+04 -4.90424412E-07  3.67999997E+02
```

critic2 took 15.7 s, reading the grids included, with 16 threads (AMD EPYC).

| Element | Valence | Mean N | Hirshfeld charge (e) | Bader charge (e) |
| --- | --- | --- | --- | --- |
| Th | 12 | 11.456 | +0.544 | +2.757 |
| Sc | 11 | 10.517 | +0.483 | +2.089 |
| Pd | 18 | 17.402 | +0.598 | +0.777 |
| O | 6 | 6.334 | -0.334 | -1.289 |

The nominal charges are oxidation states that were assumed with the composition, and not calculated, so they need not be this structure's. Against them the mean Bader charges are Th +2.76 for +4 (69%), Sc +2.09 for +3 (70%), Pd +0.78 for +2 (39%) and O -1.29 for -2 (64%).

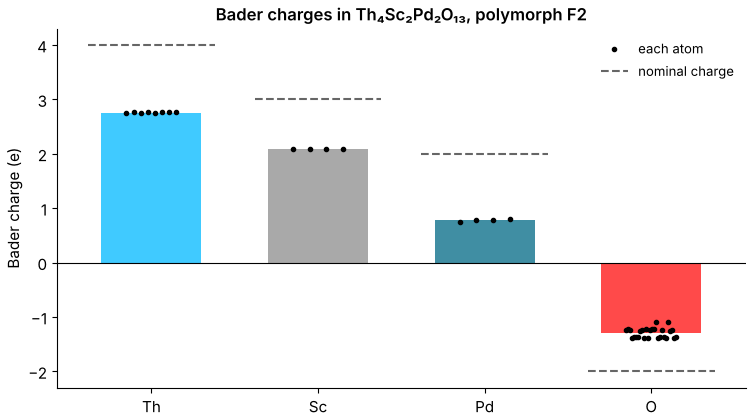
The Bader charge of each atom (dots) and each element's mean (bars), with the assumed nominal charges (dashed).

Neighbours are pairs with no third atom in the sphere that they span, and within 1.2 times either atom's nearest distance, with each distance scaled by the two covalent radii. A contact with under a fifth of the density of the densest one between the same elements is left out, as is one whose line dips twice. Along each pair's straight line the density of all electrons was interpolated, and its least value found. That lies close to the bond critical point of an unbent bond. It is low where closed shells touch, and higher where electrons are shared. Its place divides the distance into two radii.

| Pair | Distance (Å) | In the cell | Least density (e/Å³) | First radius (Å) | Second radius (Å) |
| --- | --- | --- | --- | --- | --- |
| Pd2–O2 | 1.996 | 2 | 0.774 | 1.04 | 0.96 |
| Pd3–O1 | 2.005 | 2 | 0.749 | 1.04 | 0.96 |
| Pd1–O10 | 2.007 | 2 | 0.751 | 1.04 | 0.96 |
| Pd3–O13 | 2.009 | 2 | 0.754 | 1.04 | 0.96 |
| Pd2–O12 | 2.010 | 2 | 0.766 | 1.05 | 0.96 |
| Pd2–O13 | 2.013 | 2 | 0.740 | 1.05 | 0.97 |
| Pd1–O3 | 2.026 | 2 | 0.733 | 1.05 | 0.97 |
| Pd2–O8 | 2.035 | 2 | 0.688 | 1.06 | 0.98 |
| Th3–O6 | 2.321 | 2 | 0.571 | 1.28 | 1.04 |
| Th1–O6 | 2.335 | 2 | 0.551 | 1.28 | 1.05 |
| Th2–O10 | 2.346 | 2 | 0.559 | 1.29 | 1.06 |
| Th5–O8 | 2.348 | 2 | 0.546 | 1.29 | 1.06 |
| Th4–O5 | 2.355 | 2 | 0.529 | 1.30 | 1.06 |
| Th3–O1 | 2.357 | 2 | 0.513 | 1.30 | 1.06 |
| Th4–O7 | 2.357 | 2 | 0.529 | 1.30 | 1.06 |
| Th1–O11 | 2.371 | 2 | 0.507 | 1.30 | 1.07 |
| Th2–O5 | 2.371 | 2 | 0.514 | 1.30 | 1.07 |
| Th3–O11 | 2.376 | 2 | 0.503 | 1.31 | 1.07 |
| Th2–O9 | 2.395 | 2 | 0.481 | 1.32 | 1.08 |
| Th4–O7 | 2.397 | 2 | 0.483 | 1.32 | 1.08 |
| Th1–O11 | 2.403 | 2 | 0.473 | 1.32 | 1.08 |
| Th4–O8 | 2.404 | 2 | 0.463 | 1.32 | 1.08 |
| Th3–O1 | 2.407 | 2 | 0.475 | 1.32 | 1.08 |
| Th3–O6 | 2.410 | 2 | 0.466 | 1.33 | 1.08 |
| Th2–O9 | 2.412 | 2 | 0.468 | 1.33 | 1.09 |
| Th5–O4 | 2.421 | 2 | 0.464 | 1.33 | 1.09 |
| Th2–O7 | 2.422 | 2 | 0.457 | 1.33 | 1.09 |
| Th3–O2 | 2.422 | 2 | 0.470 | 1.33 | 1.09 |
| Th4–O1 | 2.426 | 2 | 0.457 | 1.33 | 1.09 |
| Th5–O4 | 2.427 | 2 | 0.454 | 1.33 | 1.09 |
| Th2–O5 | 2.436 | 2 | 0.442 | 1.34 | 1.10 |
| Th3–O13 | 2.444 | 2 | 0.435 | 1.34 | 1.10 |
| Th4–O8 | 2.454 | 2 | 0.429 | 1.35 | 1.10 |
| Th2–O11 | 2.456 | 2 | 0.420 | 1.35 | 1.11 |
| Th4–O13 | 2.456 | 2 | 0.426 | 1.35 | 1.11 |
| Th3–O7 | 2.513 | 2 | 0.372 | 1.38 | 1.13 |
| Th4–O4 | 2.517 | 2 | 0.374 | 1.38 | 1.13 |
| Th1–O9 | 2.518 | 2 | 0.370 | 1.38 | 1.13 |
| Th2–O3 | 2.588 | 2 | 0.317 | 1.42 | 1.16 |
| Th5–O12 | 2.781 | 2 | 0.207 | 1.50 | 1.28 |
| Sc1–O9 | 2.102 | 2 | 0.497 | 1.05 | 1.05 |
| Sc1–O2 | 2.111 | 2 | 0.481 | 1.06 | 1.06 |
| Sc2–O10 | 2.124 | 2 | 0.464 | 1.06 | 1.06 |
| Sc2–O5 | 2.134 | 2 | 0.459 | 1.07 | 1.07 |
| Sc2–O4 | 2.167 | 2 | 0.422 | 1.08 | 1.08 |
| Sc1–O6 | 2.171 | 2 | 0.414 | 1.09 | 1.09 |
| Sc2–O3 | 2.181 | 2 | 0.418 | 1.07 | 1.11 |
| Sc1–O12 | 2.203 | 2 | 0.398 | 1.08 | 1.12 |
| Sc1–O3 | 2.216 | 2 | 0.386 | 1.09 | 1.13 |
| Sc2–O12 | 2.228 | 2 | 0.376 | 1.09 | 1.14 |
| Sc1–O2 | 2.253 | 2 | 0.346 | 1.10 | 1.15 |
| Sc2–O10 | 2.337 | 2 | 0.282 | 1.15 | 1.19 |
| Th3–Pd3 | 3.019 | 2 | 0.216 | 1.54 | 1.48 |
| Sc1–Pd2 | 2.832 | 2 | 0.170 | 1.27 | 1.56 |
| Sc2–Pd1 | 2.932 | 2 | 0.146 | 1.32 | 1.61 |

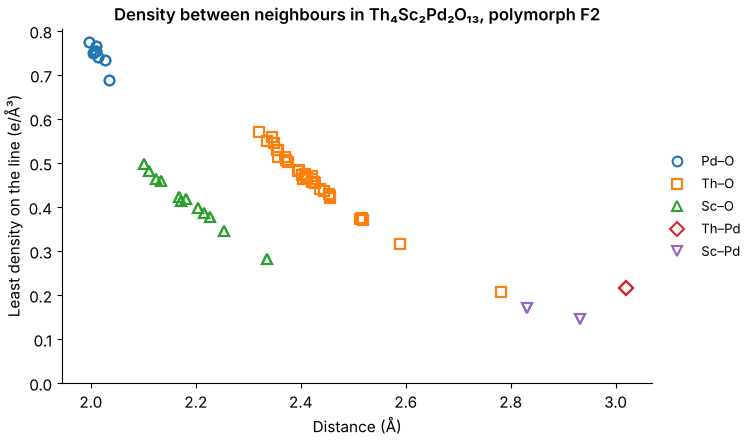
The least electron density on the straight line between each pair of neighbours, against their distance.

This is the density in e/Å³ along the densest contact of each pair of elements, against the share of the way from the first atom to the second.

| Share | Pd–O, 2.00 Å | Th–O, 2.32 Å | Sc–O, 2.10 Å | Th–Pd, 3.02 Å | Sc–Pd, 2.83 Å |
| --- | --- | --- | --- | --- | --- |
| 0.15 | 31.4 | 46.3 | 10.4 | 20.9 | 7.04 |
| 0.20 | 14 | 19.1 | 7.03 | 6.17 | 3.98 |
| 0.25 | 9.06 | 7.31 | 4.78 | 2.69 | 1.79 |
| 0.30 | 5.13 | 3.48 | 2.8 | 1.45 | 0.743 |
| 0.35 | 2.73 | 2.05 | 1.54 | 0.792 | 0.335 |
| 0.40 | 1.52 | 1.31 | 0.868 | 0.441 | 0.2 |
| 0.45 | 0.977 | 0.87 | 0.571 | 0.274 | 0.17 |
| 0.50 | 0.788 | 0.64 | 0.497 | 0.218 | 0.192 |
| 0.55 | 0.804 | 0.571 | 0.565 | 0.235 | 0.259 |
| 0.60 | 0.986 | 0.643 | 0.763 | 0.324 | 0.399 |
| 0.65 | 1.36 | 0.882 | 1.14 | 0.547 | 0.72 |
| 0.70 | 1.96 | 1.37 | 1.76 | 1.11 | 1.49 |
| 0.75 | 2.91 | 2.22 | 2.76 | 2.58 | 3.4 |
| 0.80 | 4.25 | 3.62 | 4.25 | 6.28 | 7.75 |
| 0.85 | 5.94 | 5.63 | 6.18 | 13.1 | 14.5 |

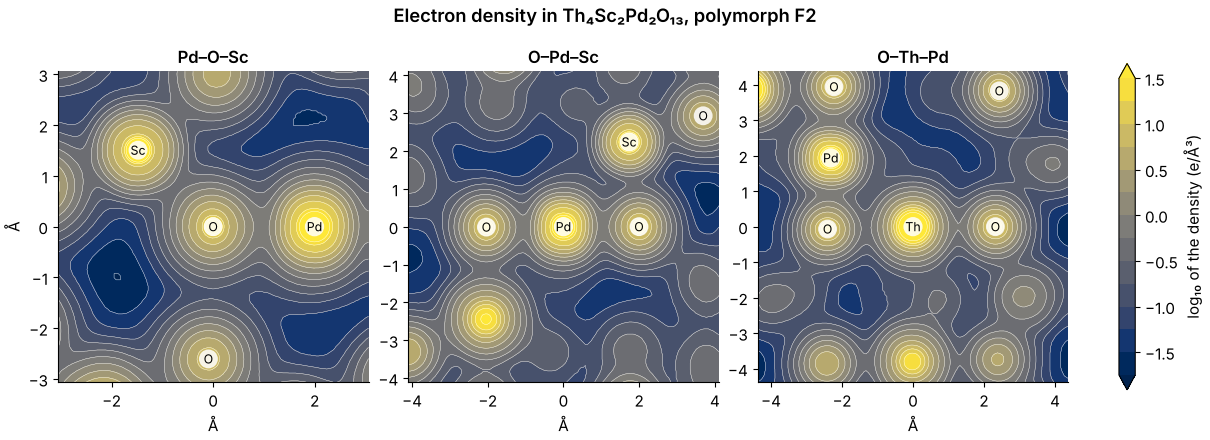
The density of all electrons in planes through Pd–O–Sc, O–Pd–Sc and O–Th–Pd, with contours a quarter of a decade apart. Atoms within 0.35 Å of a plane are labelled.

The electron localisation function, ELF, is near 1 where electrons pair, 0.5 in a uniform gas, and near 0 between closed shells. It was found from the smooth valence orbitals on a grid of 24×72×80 points, so it is only qualitative near a nucleus, and means nothing inside the cores. These are its values along the same lines.

| Share | Pd–O | Th–O | Sc–O | Th–Pd | Sc–Pd |
| --- | --- | --- | --- | --- | --- |
| 0.25 | 0.57 | 0.84 | 0.86 | 0.87 | 0.79 |
| 0.30 | 0.49 | 0.85 | 0.82 | 0.84 | 0.49 |
| 0.35 | 0.35 | 0.83 | 0.65 | 0.70 | 0.15 |
| 0.40 | 0.22 | 0.72 | 0.37 | 0.40 | 0.05 |
| 0.45 | 0.15 | 0.51 | 0.16 | 0.16 | 0.06 |
| 0.50 | 0.17 | 0.31 | 0.15 | 0.10 | 0.11 |
| 0.55 | 0.34 | 0.26 | 0.34 | 0.12 | 0.17 |
| 0.60 | 0.59 | 0.39 | 0.62 | 0.20 | 0.23 |
| 0.65 | 0.76 | 0.62 | 0.79 | 0.29 | 0.34 |
| 0.70 | 0.80 | 0.79 | 0.84 | 0.44 | 0.50 |
| 0.75 | 0.78 | 0.84 | 0.83 | 0.61 | 0.64 |

| Pair | Mean ELF where the density is least |
| --- | --- |
| Pd–O | 0.21 |
| Th–O | 0.22 |
| Sc–O | 0.14 |
| Th–Pd | 0.10 |
| Sc–Pd | 0.06 |

Its maxima above 0.6 that lie over 0.45 Å from every nucleus mark bonding pairs, lone pairs, or the closed outer shell of an anion or a cation. One this close to a heavy atom can lie inside its core. In a void with almost no density the function is unreliable. Those over 0.5 Å beyond the nearest atom's covalent radius aren't listed. This is the highest beside each site.

| Nearest site | ELF | Fractional position | Distance (Å) | Next nearest | Its distance (Å) |
| --- | --- | --- | --- | --- | --- |
| Th4 | 0.90 | 0.042 0.792 0.325 | 0.78 | O7 | 2.00 |
| Th2 | 0.90 | 0.500 0.681 0.075 | 0.81 | O10 | 1.98 |
| Th3 | 0.90 | 0.750 0.986 0.250 | 0.74 | O1 | 1.98 |
| Th1 | 0.89 | 0.167 0.042 0.025 | 0.77 | O6 | 1.97 |
| Th5 | 0.89 | 0.333 0.458 0.475 | 0.77 | O8 | 2.00 |
| Sc1 | 0.88 | 0.250 0.292 0.138 | 0.52 | O9 | 1.94 |
| Sc2 | 0.88 | 0.750 0.514 0.250 | 0.54 | O4 | 1.85 |
| O13 | 0.88 | 0.125 0.875 0.588 | 0.61 | Th3 | 2.11 |
| O10 | 0.87 | 0.417 0.500 0.150 | 0.59 | Sc2 | 1.68 |
| O2 | 0.87 | 0.833 0.264 0.225 | 0.63 | Sc1 | 1.62 |
| O12 | 0.87 | 0.500 0.417 0.275 | 0.56 | Sc2 | 1.67 |
| O3 | 0.86 | 0.917 0.361 0.112 | 0.61 | Sc1 | 1.66 |
| O1 | 0.86 | 0.958 0.014 0.638 | 0.56 | Th3 | 1.90 |
| O8 | 0.86 | 0.708 0.722 0.475 | 0.55 | Th4 | 1.92 |
| O4 | 0.84 | 0.958 0.528 0.350 | 0.58 | Sc2 | 1.62 |
| O5 | 0.84 | 0.083 0.375 0.788 | 0.60 | Sc2 | 1.55 |
| O6 | 0.84 | 0.875 0.861 0.825 | 0.64 | Sc1 | 1.54 |
| O9 | 0.84 | 0.167 0.167 0.000 | 0.61 | Th1 | 2.01 |
| O7 | 0.84 | 0.500 0.861 0.275 | 0.58 | Th3 | 2.00 |
| O11 | 0.84 | 0.375 0.083 0.875 | 0.62 | Th3 | 2.19 |
| Pd2 | 0.73 | 0.375 0.764 0.638 | 0.50 | O13 | 1.68 |
| Pd1 | 0.72 | 0.125 0.528 0.012 | 0.54 | O10 | 1.67 |
| Pd3 | 0.72 | 0.375 0.972 0.488 | 0.54 | O13 | 1.65 |

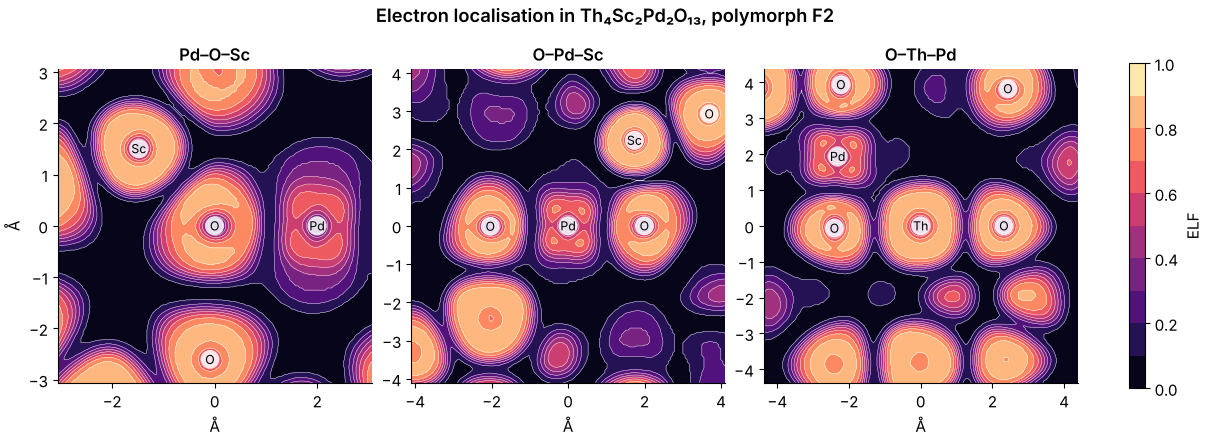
The electron localisation function of the valence electrons in planes through Pd–O–Sc, O–Pd–Sc and O–Th–Pd. Atoms within 0.35 Å of a plane are labelled, and values inside their cores mean nothing. Any specks or ragged edges where the density is low are numerical noise.

VASP averages an electron's electrostatic energy in the smooth density over a small sphere round each nucleus. Between atoms of one element, a lower energy tends to bind the core electrons more tightly. It isn't a core level, which also feels exchange and correlation, and the true shape of the atom's own shells inside its sphere. So calculated core levels can split by more or less. These are VASP's values in eV, with the atoms in order of atomic number.

```
 average (electrostatic) potential at core
       1-117.2654       2-117.0169       3-116.9694       4-116.8148       5-116.8406
       6-116.9610       7-116.7982       8-117.3595       9-116.9694      10-116.8160
      11-116.9088      12-117.0154      13-116.9300      14-116.9088      15-117.0169
      16-117.6238      17-117.0154      18-116.7982      19-116.9300      20-116.8406
      21-116.8160      22-117.6238      23-117.3595      24-117.2654      25-116.8148
      26-116.9610      27-100.7356      28-100.8545      29-100.7356      30-100.8545
      31 -96.3102      32 -96.3596      33 -96.3596      34 -96.4791      35 -63.3342
      36 -63.4238      37 -63.2862      38 -63.4799      39 -63.2862      40 -63.8872
      41 -63.4799      42 -63.4238
```

| Site | Energy at the core (eV) | Below the element's mean (eV) | Madelung potential of the Bader charges (V) | Of the nominal charges (V) |
| --- | --- | --- | --- | --- |
| Th1 | -63.334 | -0.12 | -25.86 | -38.56 |
| Th2 | -63.424 | -0.03 | -25.76 | -38.00 |
| Th3 | -63.286 | -0.16 | -25.69 | -37.85 |
| Th4 | -63.480 | +0.03 | -25.70 | -37.53 |
| Th5 | -63.887 | +0.44 | -24.97 | -35.98 |
| Sc1 | -100.736 | -0.06 | -23.33 | -34.84 |
| Sc2 | -100.855 | +0.06 | -23.40 | -34.79 |
| Pd1 | -96.310 | -0.07 | -11.71 | -24.28 |
| Pd2 | -96.360 | -0.02 | -12.03 | -23.96 |
| Pd3 | -96.479 | +0.10 | -12.08 | -23.80 |
| O1 | -117.265 | +0.24 | +13.43 | +22.49 |
| O2 | -117.017 | -0.01 | +12.38 | +20.50 |
| O3 | -116.969 | -0.06 | +12.38 | +20.10 |
| O4 | -116.815 | -0.21 | +15.62 | +22.31 |
| O5 | -116.841 | -0.18 | +15.53 | +21.87 |
| O6 | -116.961 | -0.06 | +15.72 | +22.14 |
| O7 | -116.798 | -0.23 | +15.39 | +21.79 |
| O8 | -117.359 | +0.33 | +13.96 | +23.19 |
| O9 | -116.816 | -0.21 | +15.61 | +21.64 |
| O10 | -116.909 | -0.12 | +12.34 | +20.42 |
| O11 | -117.015 | -0.01 | +15.82 | +22.00 |
| O12 | -116.930 | -0.09 | +12.01 | +19.87 |
| O13 | -117.624 | +0.60 | +10.54 | +21.87 |

The Madelung potentials are Ewald sums over point charges at the other nuclei. A higher one binds electrons more tightly, but it leaves out the atom's own charge and the shapes of its neighbours, so it need not follow small shifts. Their energy, E = ½ Σ qV, is -15.09 eV per atom with the Bader charges and -34.95 with the nominal ones.

## Thermal expansion and heat capacity of polymorph F2

The potential here is PET-OMat (pet-omat-s v1.0.0), an open one that learned PBE and covers these elements. It has no spin–orbit coupling, and no bar covers that. Th is given a mass of 232.04, and the heat and damage of radioactive decay are left out.

A harmonic crystal doesn't expand. A real one does because its frequencies change with strain, so that straining it can lower the phonons' free energy at the cost of some elastic energy. Two routes are taken. The first expands to first order about the static structure, which gives every direction. The second finds the least of the free energy over several volumes, which also gives the bulk modulus against temperature, but it keeps the static shape of the cell at each volume. Neither includes the change of frequency that the phonons' own amplitudes bring.

Polymorph F2's values are those of ordering F2-1 (P-1, 42 atoms) alone. It stands for 100% of the weight at 300 K, which is its own and that of any other orderings that weren't calculated and are assigned to it. It is periodic, so disorder among the sites isn't included.

### Polymorph F2

The ordering (P-1, 42 atoms) was taken from DFT and relaxed again in PET-OMat, since phonons need a structure at rest in the forces that are used. Its volume went from 13.376 to 13.705 Å³ per atom, a change of 2.5%, and the furthest that an atom moved within the cell was 0.038 Å. The conventional cell is then a = 3.910, b = 12.151 and c = 12.426 Å, with α = 90.6°, β = 99.0° and γ = 99.0°.

The force constants come from moving each of the 42 atoms of the primitive cell by ±0.02 Å along three axes, in a supercell of 420 atoms whose shortest repeat is 18.6 Å. On a mesh of 16×6×4 wave vectors, which avoids Γ, the frequencies reach 18.99 THz and average 9.22 THz. The lowest is 0.34 THz, so none is imaginary.

The mesh's modes are spread as follows, per atom of the crystal. Each mode is divided among the elements by their shares of its kinetic energy.

| Frequency (THz) | All | O | Sc | Pd | Th |
| --- | --- | --- | --- | --- | --- |
| 0.00 to 0.63 | 0.0032 | 0.0004 | 0.0002 | 0.0003 | 0.0024 |
| 0.63 to 1.27 | 0.0303 | 0.0027 | 0.0013 | 0.0023 | 0.0240 |
| 1.27 to 1.90 | 0.0363 | 0.0043 | 0.0017 | 0.0044 | 0.0258 |
| 1.90 to 2.53 | 0.1013 | 0.0103 | 0.0048 | 0.0156 | 0.0707 |
| 2.53 to 3.16 | 0.1894 | 0.0139 | 0.0068 | 0.0320 | 0.1367 |
| 3.16 to 3.80 | 0.1682 | 0.0135 | 0.0073 | 0.0538 | 0.0935 |
| 3.80 to 4.43 | 0.1455 | 0.0186 | 0.0143 | 0.0452 | 0.0673 |
| 4.43 to 5.06 | 0.1368 | 0.0194 | 0.0187 | 0.0315 | 0.0672 |
| 5.06 to 5.70 | 0.0926 | 0.0166 | 0.0228 | 0.0210 | 0.0323 |
| 5.70 to 6.33 | 0.1034 | 0.0356 | 0.0330 | 0.0193 | 0.0154 |
| 6.33 to 6.96 | 0.0744 | 0.0343 | 0.0288 | 0.0034 | 0.0080 |
| 6.96 to 7.59 | 0.0947 | 0.0570 | 0.0303 | 0.0024 | 0.0050 |
| 7.59 to 8.23 | 0.1407 | 0.0994 | 0.0329 | 0.0036 | 0.0048 |
| 8.23 to 8.86 | 0.1396 | 0.1056 | 0.0270 | 0.0032 | 0.0039 |
| 8.86 to 9.49 | 0.1372 | 0.1144 | 0.0164 | 0.0034 | 0.0029 |
| 9.49 to 10.13 | 0.1246 | 0.1082 | 0.0113 | 0.0030 | 0.0021 |
| 10.13 to 10.76 | 0.1305 | 0.1177 | 0.0075 | 0.0036 | 0.0017 |
| 10.76 to 11.39 | 0.1073 | 0.0994 | 0.0038 | 0.0029 | 0.0011 |
| 11.39 to 12.03 | 0.1429 | 0.1353 | 0.0030 | 0.0036 | 0.0010 |
| 12.03 to 12.66 | 0.1217 | 0.1161 | 0.0020 | 0.0029 | 0.0007 |
| 12.66 to 13.29 | 0.1137 | 0.1080 | 0.0017 | 0.0035 | 0.0006 |
| 13.29 to 13.92 | 0.0996 | 0.0949 | 0.0014 | 0.0027 | 0.0006 |
| 13.92 to 14.56 | 0.0599 | 0.0570 | 0.0007 | 0.0018 | 0.0004 |
| 14.56 to 15.19 | 0.0613 | 0.0574 | 0.0007 | 0.0027 | 0.0004 |
| 15.19 to 15.82 | 0.0840 | 0.0787 | 0.0013 | 0.0035 | 0.0004 |
| 15.82 to 16.46 | 0.0537 | 0.0495 | 0.0013 | 0.0026 | 0.0003 |
| 16.46 to 17.09 | 0.0944 | 0.0902 | 0.0013 | 0.0021 | 0.0007 |
| 17.09 to 17.72 | 0.1002 | 0.0943 | 0.0009 | 0.0044 | 0.0006 |
| 17.72 to 18.35 | 0.0720 | 0.0676 | 0.0011 | 0.0029 | 0.0004 |
| 18.35 to 18.99 | 0.0408 | 0.0368 | 0.0014 | 0.0021 | 0.0004 |

#### Heat capacity and entropy

With x = hν/kT, a mode adds k·x²eˣ/(eˣ − 1)² to the heat capacity, k[x/(eˣ − 1) − ln(1 − e⁻ˣ)] to the entropy, and hν/2 + kT ln(1 − e⁻ˣ) to the free energy. These are averaged over the mesh, and given per atom. The mean square frequency is 108.18 THz², which corresponds to a Debye temperature of (h/k)·√(5⟨ν²⟩/3) = 644 K.

| T (K) | Free energy (meV) | Energy (meV) | Entropy (k) | Cv (k) | Cv (J/(g K)) |
| --- | --- | --- | --- | --- | --- |
| 0 | 57.18 | 57.18 | 0.0000 | 0.0000 | 0.0000 |
| 30 | 57.13 | 57.31 | 0.0675 | 0.1659 | 0.0201 |
| 40 | 57.05 | 57.50 | 0.1327 | 0.2951 | 0.0358 |
| 50 | 56.90 | 57.82 | 0.2129 | 0.4296 | 0.0521 |
| 75 | 56.19 | 59.10 | 0.4500 | 0.7597 | 0.0922 |
| 100 | 54.94 | 61.08 | 0.7120 | 1.0740 | 0.1303 |
| 125 | 53.12 | 63.71 | 0.9832 | 1.3614 | 0.1652 |
| 150 | 50.71 | 66.92 | 1.2542 | 1.6125 | 0.1957 |
| 200 | 44.17 | 74.75 | 1.7748 | 2.0013 | 0.2429 |
| 250 | 35.48 | 83.98 | 2.2517 | 2.2658 | 0.2750 |
| 300 | 24.83 | 94.16 | 2.6817 | 2.4454 | 0.2967 |
| 350 | 12.43 | 104.98 | 3.0686 | 2.5698 | 0.3118 |
| 400 | −1.56 | 116.25 | 3.4178 | 2.6583 | 0.3226 |
| 450 | −16.98 | 127.85 | 3.7349 | 2.7229 | 0.3304 |
| 500 | −33.70 | 139.69 | 4.0244 | 2.7712 | 0.3363 |
| 600 | −70.65 | 163.88 | 4.5359 | 2.8370 | 0.3443 |
| 700 | −111.68 | 188.52 | 4.9766 | 2.8784 | 0.3493 |
| 800 | −156.26 | 213.45 | 5.3629 | 2.9059 | 0.3526 |
| 900 | −203.98 | 238.58 | 5.7063 | 2.9252 | 0.3550 |
| 1000 | −254.51 | 263.85 | 6.0153 | 2.9391 | 0.3566 |

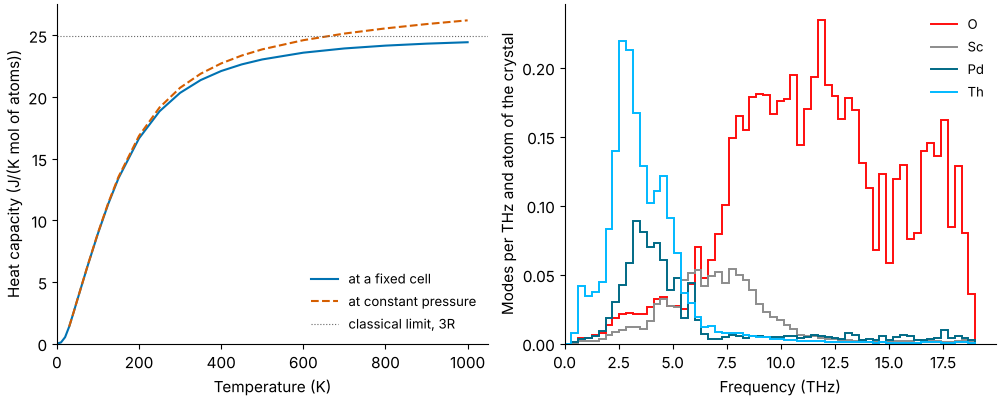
The lattice's heat capacity in F2 (left), and the density of the phonons from which it comes, divided among the elements by their shares of each mode's kinetic energy (right).

#### Stiffness

The cell was strained by ±0.6% in each of the six Voigt directions, with shears as engineering strains, and its atoms were relaxed each time. x, y and z are the Cartesian axes in which the conventional cell's unit vectors are a = (1.000, 0.000, 0.000), b = (−0.156, 0.988, 0.000), c = (−0.157, −0.035, 0.987). Stresses are in GPa, and positive in tension.

| Strain | xx | yy | zz | yz | xz | xy | Energy (meV/atom) | Largest shift (Å) |
| --- | --- | --- | --- | --- | --- | --- | --- | --- |
| +xx | 1.278 | 0.544 | 0.640 | 0.114 | 0.004 | −0.005 | 0.331 | 0.014 |
| −xx | −1.354 | −0.561 | −0.675 | −0.115 | −0.001 | 0.004 | 0.344 | 0.014 |
| +yy | 0.544 | 1.175 | 0.715 | −0.055 | −0.008 | 0.009 | 0.303 | 0.015 |
| −yy | −0.562 | −1.214 | −0.744 | 0.053 | 0.007 | −0.002 | 0.310 | 0.015 |
| +zz | 0.637 | 0.715 | 1.625 | −0.190 | 0.015 | 0.003 | 0.421 | 0.015 |
| −zz | −0.676 | −0.745 | −1.703 | 0.176 | −0.016 | −0.001 | 0.434 | 0.014 |
| +yz | 0.113 | −0.057 | −0.187 | 0.510 | 0.006 | 0.003 | 0.131 | 0.006 |
| −yz | −0.118 | 0.048 | 0.179 | −0.513 | −0.008 | −0.001 | 0.132 | 0.006 |
| +xz | 0.000 | −0.009 | 0.013 | 0.008 | 0.393 | 0.111 | 0.101 | 0.009 |
| −xz | −0.004 | 0.005 | −0.019 | −0.006 | −0.393 | −0.109 | 0.101 | 0.009 |
| +xy | −0.008 | 0.001 | 0.000 | 0.002 | 0.110 | 0.444 | 0.114 | 0.012 |
| −xy | 0.000 | −0.012 | −0.005 | −0.003 | −0.110 | −0.441 | 0.113 | 0.011 |

Each column of the stiffness is the difference between two such stresses over 0.012. So C₁₁ = (1.278 − (−1.354))/0.012 = 219.3 GPa. Making the matrix symmetric and giving it the relaxed structure's symmetry changes no entry by more than 0.1 GPa.

| C (GPa) | xx | yy | zz | yz | xz | xy |
| --- | --- | --- | --- | --- | --- | --- |
| xx | 219.3 | 92.1 | 109.5 | 19.2 | 0.4 | −0.7 |
| yy | 92.1 | 199.1 | 121.6 | −8.9 | −1.2 | 1.0 |
| zz | 109.5 | 121.6 | 277.3 | −30.5 | 2.7 | 0.4 |
| yz | 19.2 | −8.9 | −30.5 | 85.3 | 1.1 | 0.4 |
| xz | 0.4 | −1.2 | 2.7 | 1.1 | 65.5 | 18.3 |
| xy | −0.7 | 1.0 | 0.4 | 0.4 | 18.3 | 73.8 |

Its least eigenvalue is 50.7 GPa, so it resists every strain. Its inverse is the compliance S, and one over the sum of S's upper left nine entries is the static bulk modulus under even pressure, 144.2 GPa.

#### Grüneisen parameters

The force constants were calculated again in each of the twelve strained cells. A mode with eigenvector e and angular frequency ω then has γᵢ = −⟨e|∂D/∂εᵢ|e⟩/(2ω²) = −∂ln ω/∂εᵢ, where D is the dynamical matrix, and its volume parameter is the mean of γ along x, y and z. The optical modes at Γ are these. Modes within 0.005 THz share their mean. No separate long-range electric term is added to the phonons, so the splitting of longitudinal from transverse optical modes is missing at Γ and rough near it.

| Mode | THz | Mostly | γ xx | γ yy | γ zz | γ volume |
| --- | --- | --- | --- | --- | --- | --- |
| 4 | 1.28 | Th 86% | 7.58 | 10.12 | 21.23 | 12.97 |
| 5 | 1.87 | Th 89% | 2.06 | 1.56 | 1.35 | 1.65 |
| 6 | 1.92 | Th 90% | 2.51 | 1.36 | 3.25 | 2.37 |
| 7 | 2.15 | Th 83% | 0.65 | 1.44 | 3.01 | 1.70 |
| 8 | 2.19 | Th 60% | 1.03 | −0.16 | 1.72 | 0.86 |
| 9 | 2.28 | Th 88% | 1.47 | 2.65 | 2.03 | 2.05 |
| 10 | 2.35 | Th 64% | 1.03 | 0.94 | 1.36 | 1.11 |
| 11 | 2.40 | Th 77% | 0.81 | 1.74 | 0.94 | 1.16 |
| 12 | 2.53 | Th 74% | 0.66 | 1.45 | 1.64 | 1.25 |
| 13 | 2.54 | Th 93% | 2.77 | 1.65 | 2.38 | 2.27 |
| 14 | 2.66 | Th 93% | 1.99 | 1.10 | 2.01 | 1.70 |
| 15 | 2.86 | Th 55% | 1.84 | 1.68 | 4.79 | 2.77 |
| 16 | 3.01 | Th 87% | 1.09 | 2.35 | 2.38 | 1.94 |
| 17 | 3.04 | Th 51% | 1.33 | 0.82 | 1.61 | 1.25 |
| 18 | 3.09 | Th 76% | 1.46 | 1.81 | 2.21 | 1.83 |
| 19 | 3.15 | Th 70% | 0.97 | 2.15 | 1.73 | 1.62 |
| 20 | 3.16 | Th 50% | 1.55 | 1.98 | 1.97 | 1.84 |
| 21 | 3.22 | Pd 53% | 1.50 | 1.41 | 1.42 | 1.45 |
| 22 | 3.34 | Pd 47% | 1.14 | 1.08 | 1.42 | 1.22 |
| 23 | 3.42 | Th 66% | 1.31 | 2.40 | 2.09 | 1.93 |
| 24 | 3.61 | Pd 49% | 1.09 | 2.35 | 1.66 | 1.70 |
| 25 | 3.69 | Th 50% | 0.78 | 2.64 | 1.84 | 1.75 |
| 26 | 3.88 | Th 30% | 0.91 | 1.06 | 2.30 | 1.42 |
| 27 | 3.96 | Pd 35% | 0.68 | 2.67 | 2.01 | 1.79 |
| 28 | 4.06 | Th 52% | 1.13 | 1.56 | 2.39 | 1.69 |
| 29 | 4.20 | Pd 42% | 2.03 | 2.31 | 3.09 | 2.48 |
| 30 | 4.33 | Sc 51% | 0.10 | 0.50 | 1.62 | 0.74 |
| 31 | 4.36 | Pd 35% | 1.18 | 1.60 | 1.84 | 1.54 |
| 32 | 4.50 | Th 78% | 1.30 | 1.74 | 2.79 | 1.94 |
| 33 | 4.73 | Sc 45% | 0.29 | 0.13 | 2.36 | 0.92 |
| 34 | 4.79 | Th 41% | 1.09 | 1.65 | 1.74 | 1.49 |
| 35 | 5.00 | Pd 41% | 0.35 | 1.21 | 1.85 | 1.14 |
| 36 | 5.15 | Pd 49% | 0.92 | 2.03 | 1.64 | 1.53 |
| 37 | 5.45 | Sc 73% | 0.54 | 1.47 | 1.13 | 1.05 |
| 38 | 5.54 | Sc 37% | 1.65 | 1.73 | 1.65 | 1.68 |
| 39 | 5.61 | Sc 34% | 1.69 | 1.34 | 1.87 | 1.63 |
| 40 | 5.79 | Sc 32% | 0.46 | 2.87 | 1.97 | 1.77 |
| 41 | 5.86 | Pd 48% | 0.62 | 1.74 | 1.08 | 1.15 |
| 42 | 6.09 | O 81% | 7.60 | 0.14 | 6.26 | 4.66 |
| 43 | 6.23 | Th 42% | 3.09 | 1.08 | 3.15 | 2.44 |
| 44 | 6.54 | O 45% | 1.28 | 1.51 | 2.38 | 1.73 |
| 45 | 6.77 | O 45% | 1.50 | 1.45 | 2.14 | 1.69 |
| 46 | 7.01 | O 62% | 2.24 | 2.68 | 2.49 | 2.47 |
| 47 | 7.17 | O 48% | 1.85 | 1.54 | 2.77 | 2.05 |
| 48 | 7.38 | O 44% | 1.88 | 2.83 | 2.02 | 2.25 |
| 49 | 7.59 | O 58% | 1.13 | 1.57 | 2.32 | 1.67 |
| 50 | 7.76 | O 68% | 2.89 | 2.37 | 3.33 | 2.86 |
| 51 | 7.91 | O 78% | 2.85 | 1.29 | 1.94 | 2.03 |
| 52 | 7.93 | O 84% | 3.39 | 1.90 | 2.30 | 2.53 |
| 53 | 8.01 | O 52% | 1.51 | 1.68 | 2.15 | 1.78 |
| 54 | 8.18 | O 72% | 2.41 | 1.10 | 2.63 | 2.05 |
| 55 | 8.24 | O 72% | 2.03 | 1.46 | 1.94 | 1.81 |
| 56 | 8.25 | O 71% | 1.10 | 3.13 | 2.36 | 2.20 |
| 57 | 8.47 | O 88% | 2.72 | 1.75 | 1.86 | 2.11 |
| 58 | 8.64 | O 61% | 1.70 | 1.75 | 2.79 | 2.08 |
| 59 | 8.64 | O 82% | 1.82 | 2.26 | 2.59 | 2.22 |
| 60 | 8.82 | O 81% | 1.73 | 1.98 | 2.27 | 2.00 |
| 61 | 8.96 | O 82% | 1.80 | 1.78 | 2.63 | 2.07 |
| 62 | 8.99 | O 87% | 2.35 | 1.66 | 2.29 | 2.10 |
| 63 | 9.06 | O 84% | 2.13 | 1.60 | 1.62 | 1.78 |
| 64 | 9.15 | O 78% | 1.72 | 1.08 | 2.29 | 1.69 |
| 65 | 9.33 | O 85% | 2.07 | 1.41 | 1.76 | 1.75 |
| 66 | 9.46 | O 91% | 1.76 | 1.93 | 2.18 | 1.96 |
| 67 | 9.73 | O 90% | 1.34 | 1.48 | 1.05 | 1.29 |
| 68 | 9.80 | O 92% | 2.18 | 1.00 | 1.44 | 1.54 |
| 69 | 9.85 | O 85% | 1.43 | 1.72 | 2.08 | 1.74 |
| 70 | 9.96 | O 95% | 1.76 | 1.73 | 1.34 | 1.61 |
| 71 | 10.07 | O 91% | 1.26 | 1.55 | 1.49 | 1.43 |
| 72 | 10.11 | O 80% | 1.41 | 1.52 | 1.79 | 1.57 |
| 73 | 10.34 | O 91% | 1.51 | 1.91 | 2.76 | 2.06 |
| 74 | 10.39 | O 92% | 1.53 | 1.72 | 1.29 | 1.51 |
| 75 | 10.43 | O 92% | 1.38 | 1.19 | 1.48 | 1.35 |
| 76 | 10.44 | O 88% | 1.59 | 1.39 | 1.25 | 1.41 |
| 77 | 10.62 | O 92% | 2.03 | 1.83 | 1.77 | 1.88 |
| 78 | 10.79 | O 90% | 1.46 | 1.38 | 1.50 | 1.45 |
| 79 | 10.94 | O 91% | 1.00 | 1.50 | 0.91 | 1.14 |
| 80 | 11.01 | O 97% | 1.24 | 1.02 | 1.66 | 1.31 |
| 81 | 11.12 | O 95% | 1.78 | 1.73 | 2.06 | 1.85 |
| 82 | 11.34 | O 90% | 1.30 | 1.40 | 1.69 | 1.46 |
| 83 | 11.44 | O 97% | 1.12 | 1.61 | 1.46 | 1.40 |
| 84 | 11.56 | O 92% | 0.67 | 1.47 | 1.09 | 1.07 |
| 85 | 11.71 | O 89% | 1.32 | 1.53 | 1.58 | 1.47 |
| 86 | 11.92 | O 98% | 1.28 | 1.24 | 1.64 | 1.38 |
| 87 | 11.95 | O 98% | 1.81 | 1.14 | 1.54 | 1.50 |
| 88 | 12.11 | O 96% | 0.97 | 1.26 | 1.55 | 1.26 |
| 89 | 12.15 | O 96% | 1.27 | 1.49 | 1.40 | 1.39 |
| 90 | 12.38 | O 94% | 0.87 | 1.05 | 0.96 | 0.96 |
| 91 | 12.39 | O 95% | 0.96 | 1.23 | 0.95 | 1.05 |
| 92 | 12.60 | O 98% | 1.45 | 1.17 | 1.13 | 1.25 |
| 93 | 12.64 | O 95% | 1.36 | 1.28 | 1.66 | 1.43 |
| 94 | 12.75 | O 97% | 1.03 | 1.13 | 1.50 | 1.22 |
| 95 | 12.87 | O 98% | 0.80 | 1.52 | 1.36 | 1.23 |
| 96 | 12.94 | O 91% | 0.88 | 1.56 | 1.06 | 1.17 |
| 97 | 13.13 | O 94% | 1.10 | 1.43 | 1.79 | 1.44 |
| 98 | 13.33 | O 93% | 0.84 | 1.39 | 1.15 | 1.13 |
| 99 | 13.42 | O 99% | 0.85 | 1.18 | 2.05 | 1.36 |
| 100 | 13.47 | O 97% | 1.03 | 1.00 | 0.94 | 0.99 |
| 101 | 13.63 | O 96% | 1.46 | 0.88 | 1.39 | 1.24 |
| 102 | 13.81 | O 95% | 1.13 | 1.14 | 1.89 | 1.39 |
| 103 | 13.89 | O 96% | 1.11 | 0.78 | 1.07 | 0.99 |
| 104 | 14.00 | O 97% | 1.33 | 0.85 | 1.14 | 1.10 |
| 105 | 14.21 | O 95% | 0.96 | 1.12 | 1.33 | 1.13 |
| 106 | 14.24 | O 96% | 1.39 | 1.26 | 1.73 | 1.46 |
| 107 | 14.69 | O 97% | 0.79 | 1.22 | 1.43 | 1.15 |
| 108 | 14.84 | O 91% | 1.14 | 0.96 | 1.63 | 1.24 |
| 109 | 15.31 | O 97% | 0.69 | 1.10 | 1.33 | 1.04 |
| 110 | 15.46 | O 87% | 0.59 | 0.88 | 1.51 | 1.00 |
| 111 | 15.54 | O 96% | 0.64 | 0.93 | 1.53 | 1.03 |
| 112 | 16.13 | O 88% | 0.51 | 1.00 | 1.38 | 0.96 |
| 113 | 16.31 | O 96% | 1.16 | 1.25 | 1.69 | 1.37 |
| 114 | 16.41 | O 92% | 0.94 | 0.95 | 1.60 | 1.17 |
| 115 | 16.56 | O 99% | 1.13 | 0.89 | 1.59 | 1.20 |
| 116 | 16.69 | O 96% | 1.21 | 1.14 | 1.86 | 1.40 |
| 117 | 16.92 | O 94% | 1.12 | 1.08 | 1.49 | 1.23 |
| 118 | 17.29 | O 97% | 0.68 | 0.84 | 1.21 | 0.91 |
| 119 | 17.42 | O 95% | 1.09 | 0.93 | 1.61 | 1.21 |
| 120 | 17.70 | O 90% | 1.12 | 1.11 | 1.63 | 1.29 |
| 121 | 17.74 | O 91% | 0.79 | 1.02 | 1.41 | 1.07 |
| 122 | 17.89 | O 97% | 0.79 | 0.87 | 1.37 | 1.01 |
| 123 | 18.06 | O 93% | 0.50 | 0.94 | 1.15 | 0.86 |
| 124 | 18.12 | O 92% | 0.70 | 1.02 | 1.31 | 1.01 |
| 125 | 18.42 | O 86% | 0.66 | 0.74 | 1.26 | 0.89 |
| 126 | 18.62 | O 87% | 0.53 | 1.05 | 1.06 | 0.88 |

Over the whole mesh, with the branches numbered by frequency at each wave vector:

| Branch | Range (THz) | Mean γ | Its standard deviation | Heat capacity at 300 K (k) | Mostly |
| --- | --- | --- | --- | --- | --- |
| 1 | 0.34 to 1.17 | 26.04 | 18.58 | 0.998 | Th 81% |
| 2 | 0.43 to 2.37 | 2.42 | 1.87 | 0.994 | Th 63% |
| 3 | 0.76 to 2.52 | 3.48 | 2.83 | 0.992 | Th 68% |
| 4 | 1.23 to 2.59 | 2.29 | 1.80 | 0.991 | Th 70% |
| 5 | 1.41 to 2.72 | 1.84 | 0.63 | 0.990 | Th 71% |
| 6 | 1.61 to 2.82 | 1.90 | 0.32 | 0.988 | Th 74% |
| 7 | 1.78 to 2.88 | 1.87 | 0.33 | 0.987 | Th 74% |
| 8 | 2.03 to 2.94 | 1.85 | 0.32 | 0.986 | Th 74% |
| 9 | 2.12 to 2.98 | 1.78 | 0.34 | 0.986 | Th 74% |
| 10 | 2.25 to 3.03 | 1.87 | 0.32 | 0.984 | Th 74% |
| 11 | 2.35 to 3.09 | 1.87 | 0.33 | 0.984 | Th 74% |
| 12 | 2.49 to 3.16 | 1.84 | 0.28 | 0.983 | Th 73% |
| 13 | 2.52 to 3.23 | 1.80 | 0.25 | 0.982 | Th 74% |
| 14 | 2.58 to 3.31 | 1.90 | 0.28 | 0.981 | Th 72% |
| 15 | 2.62 to 3.42 | 1.88 | 0.31 | 0.980 | Th 64% |
| 16 | 2.86 to 3.47 | 1.76 | 0.31 | 0.978 | Th 61% |
| 17 | 2.93 to 3.53 | 1.66 | 0.28 | 0.977 | Th 59% |
| 18 | 3.01 to 3.62 | 1.61 | 0.22 | 0.976 | Th 57% |
| 19 | 3.08 to 3.78 | 1.73 | 0.24 | 0.975 | Th 56% |
| 20 | 3.16 to 3.91 | 1.71 | 0.30 | 0.973 | Th 49% |
| 21 | 3.24 to 3.98 | 1.70 | 0.31 | 0.972 | Th 46% |
| 22 | 3.31 to 4.12 | 1.80 | 0.37 | 0.971 | Th 50% |
| 23 | 3.39 to 4.18 | 1.95 | 0.51 | 0.969 | Th 52% |
| 24 | 3.47 to 4.29 | 1.94 | 0.78 | 0.968 | Th 49% |
| 25 | 3.59 to 4.39 | 1.91 | 0.41 | 0.966 | Th 53% |
| 26 | 3.75 to 4.44 | 1.86 | 0.35 | 0.964 | Th 50% |
| 27 | 3.88 to 4.52 | 1.91 | 0.52 | 0.963 | Th 48% |
| 28 | 3.96 to 4.56 | 2.05 | 0.69 | 0.961 | Th 46% |
| 29 | 4.14 to 4.64 | 1.81 | 0.48 | 0.959 | Th 46% |
| 30 | 4.27 to 4.74 | 1.94 | 0.45 | 0.958 | Th 49% |
| 31 | 4.38 to 4.79 | 1.86 | 0.44 | 0.956 | Th 51% |
| 32 | 4.43 to 5.02 | 1.95 | 0.46 | 0.953 | Th 49% |
| 33 | 4.69 to 5.08 | 1.86 | 0.48 | 0.951 | Th 49% |
| 34 | 4.79 to 5.19 | 1.88 | 0.51 | 0.949 | Th 49% |
| 35 | 4.89 to 5.32 | 2.01 | 0.59 | 0.946 | Th 43% |
| 36 | 5.09 to 5.48 | 1.99 | 0.56 | 0.943 | Th 37% |
| 37 | 5.21 to 5.57 | 2.14 | 0.58 | 0.940 | Th 33% |
| 38 | 5.40 to 5.80 | 1.56 | 0.32 | 0.936 | Sc 38% |
| 39 | 5.55 to 5.93 | 1.50 | 0.35 | 0.932 | Sc 39% |
| 40 | 5.71 to 6.06 | 1.49 | 0.37 | 0.928 | Sc 29% |
| 41 | 5.86 to 6.23 | 2.11 | 0.46 | 0.925 | O 39% |
| 42 | 6.04 to 6.34 | 2.62 | 0.66 | 0.922 | O 47% |
| 43 | 6.20 to 6.58 | 1.91 | 0.36 | 0.918 | O 44% |
| 44 | 6.39 to 6.76 | 1.78 | 0.29 | 0.913 | Sc 42% |
| 45 | 6.64 to 6.99 | 1.90 | 0.31 | 0.906 | O 51% |
| 46 | 6.79 to 7.11 | 2.00 | 0.31 | 0.903 | O 52% |
| 47 | 6.99 to 7.28 | 1.98 | 0.22 | 0.898 | O 52% |
| 48 | 7.17 to 7.50 | 1.92 | 0.24 | 0.893 | O 62% |
| 49 | 7.32 to 7.67 | 2.15 | 0.27 | 0.889 | O 65% |
| 50 | 7.46 to 7.80 | 2.40 | 0.27 | 0.885 | O 67% |
| 51 | 7.55 to 7.91 | 2.30 | 0.25 | 0.882 | O 67% |
| 52 | 7.66 to 8.00 | 2.26 | 0.22 | 0.879 | O 71% |
| 53 | 7.75 to 8.11 | 2.17 | 0.20 | 0.876 | O 73% |
| 54 | 7.87 to 8.22 | 2.14 | 0.22 | 0.873 | O 70% |
| 55 | 7.93 to 8.35 | 2.08 | 0.23 | 0.870 | O 73% |
| 56 | 8.02 to 8.50 | 2.08 | 0.24 | 0.867 | O 74% |
| 57 | 8.16 to 8.60 | 2.11 | 0.21 | 0.863 | O 75% |
| 58 | 8.27 to 8.73 | 2.06 | 0.19 | 0.860 | O 74% |
| 59 | 8.35 to 8.87 | 2.04 | 0.20 | 0.856 | O 76% |
| 60 | 8.44 to 8.98 | 2.02 | 0.19 | 0.853 | O 77% |
| 61 | 8.53 to 9.10 | 1.98 | 0.18 | 0.850 | O 78% |
| 62 | 8.63 to 9.15 | 1.97 | 0.19 | 0.847 | O 80% |
| 63 | 8.78 to 9.26 | 1.93 | 0.16 | 0.844 | O 82% |
| 64 | 8.91 to 9.38 | 1.85 | 0.15 | 0.840 | O 84% |
| 65 | 9.01 to 9.47 | 1.83 | 0.14 | 0.837 | O 84% |
| 66 | 9.11 to 9.57 | 1.82 | 0.15 | 0.833 | O 85% |
| 67 | 9.24 to 9.75 | 1.75 | 0.19 | 0.829 | O 85% |
| 68 | 9.32 to 9.83 | 1.70 | 0.18 | 0.826 | O 86% |
| 69 | 9.47 to 9.94 | 1.67 | 0.17 | 0.822 | O 87% |
| 70 | 9.54 to 10.08 | 1.69 | 0.18 | 0.818 | O 86% |
| 71 | 9.71 to 10.16 | 1.60 | 0.18 | 0.814 | O 88% |
| 72 | 9.80 to 10.33 | 1.54 | 0.18 | 0.810 | O 88% |
| 73 | 9.94 to 10.42 | 1.49 | 0.21 | 0.806 | O 88% |
| 74 | 10.07 to 10.54 | 1.51 | 0.21 | 0.802 | O 89% |
| 75 | 10.18 to 10.63 | 1.48 | 0.20 | 0.798 | O 90% |
| 76 | 10.28 to 10.72 | 1.51 | 0.17 | 0.794 | O 91% |
| 77 | 10.44 to 10.81 | 1.45 | 0.18 | 0.791 | O 91% |
| 78 | 10.51 to 10.94 | 1.48 | 0.15 | 0.786 | O 91% |
| 79 | 10.65 to 11.10 | 1.48 | 0.18 | 0.781 | O 92% |
| 80 | 10.87 to 11.18 | 1.42 | 0.18 | 0.776 | O 93% |
| 81 | 11.02 to 11.34 | 1.40 | 0.18 | 0.772 | O 92% |
| 82 | 11.15 to 11.54 | 1.35 | 0.16 | 0.767 | O 94% |
| 83 | 11.30 to 11.61 | 1.32 | 0.13 | 0.762 | O 93% |
| 84 | 11.42 to 11.82 | 1.30 | 0.11 | 0.758 | O 93% |
| 85 | 11.51 to 11.92 | 1.34 | 0.11 | 0.753 | O 95% |
| 86 | 11.62 to 12.01 | 1.33 | 0.14 | 0.750 | O 96% |
| 87 | 11.70 to 12.06 | 1.35 | 0.10 | 0.746 | O 96% |
| 88 | 11.85 to 12.14 | 1.33 | 0.10 | 0.743 | O 96% |
| 89 | 11.89 to 12.32 | 1.31 | 0.10 | 0.739 | O 95% |
| 90 | 11.97 to 12.45 | 1.27 | 0.11 | 0.735 | O 95% |
| 91 | 12.02 to 12.56 | 1.29 | 0.09 | 0.732 | O 95% |
| 92 | 12.13 to 12.72 | 1.25 | 0.09 | 0.728 | O 96% |
| 93 | 12.34 to 12.81 | 1.27 | 0.08 | 0.723 | O 96% |
| 94 | 12.44 to 12.92 | 1.17 | 0.08 | 0.718 | O 96% |
| 95 | 12.58 to 13.04 | 1.17 | 0.11 | 0.711 | O 96% |
| 96 | 12.68 to 13.18 | 1.18 | 0.13 | 0.707 | O 95% |
| 97 | 12.79 to 13.25 | 1.29 | 0.11 | 0.703 | O 95% |
| 98 | 12.87 to 13.37 | 1.19 | 0.12 | 0.699 | O 94% |
| 99 | 13.23 to 13.48 | 1.15 | 0.12 | 0.693 | O 94% |
| 100 | 13.30 to 13.61 | 1.17 | 0.11 | 0.690 | O 95% |
| 101 | 13.40 to 13.79 | 1.26 | 0.10 | 0.684 | O 94% |
| 102 | 13.65 to 13.86 | 1.25 | 0.09 | 0.678 | O 96% |
| 103 | 13.83 to 14.22 | 1.35 | 0.15 | 0.668 | O 95% |
| 104 | 13.97 to 14.50 | 1.31 | 0.11 | 0.662 | O 96% |
| 105 | 14.10 to 14.68 | 1.43 | 0.18 | 0.651 | O 95% |
| 106 | 14.26 to 14.82 | 1.39 | 0.11 | 0.645 | O 94% |
| 107 | 14.50 to 15.28 | 1.23 | 0.07 | 0.634 | O 94% |
| 108 | 14.71 to 15.41 | 1.15 | 0.05 | 0.625 | O 94% |
| 109 | 15.19 to 15.62 | 1.13 | 0.09 | 0.616 | O 93% |
| 110 | 15.38 to 15.77 | 1.05 | 0.07 | 0.610 | O 95% |
| 111 | 15.53 to 15.98 | 1.06 | 0.05 | 0.605 | O 92% |
| 112 | 15.82 to 16.22 | 1.03 | 0.05 | 0.594 | O 91% |
| 113 | 16.13 to 16.51 | 1.10 | 0.15 | 0.584 | O 93% |
| 114 | 16.37 to 16.71 | 1.11 | 0.15 | 0.574 | O 95% |
| 115 | 16.52 to 16.87 | 1.12 | 0.12 | 0.569 | O 96% |
| 116 | 16.66 to 17.01 | 1.18 | 0.10 | 0.565 | O 96% |
| 117 | 16.86 to 17.16 | 1.20 | 0.11 | 0.559 | O 95% |
| 118 | 17.02 to 17.33 | 1.03 | 0.10 | 0.552 | O 95% |
| 119 | 17.12 to 17.48 | 1.07 | 0.09 | 0.547 | O 95% |
| 120 | 17.38 to 17.71 | 1.07 | 0.11 | 0.541 | O 93% |
| 121 | 17.51 to 17.83 | 1.08 | 0.15 | 0.536 | O 93% |
| 122 | 17.65 to 17.96 | 1.12 | 0.17 | 0.531 | O 93% |
| 123 | 17.85 to 18.20 | 1.08 | 0.07 | 0.521 | O 94% |
| 124 | 18.00 to 18.60 | 1.09 | 0.13 | 0.514 | O 93% |
| 125 | 18.17 to 18.70 | 1.00 | 0.13 | 0.508 | O 92% |
| 126 | 18.29 to 18.99 | 0.84 | 0.08 | 0.500 | O 91% |

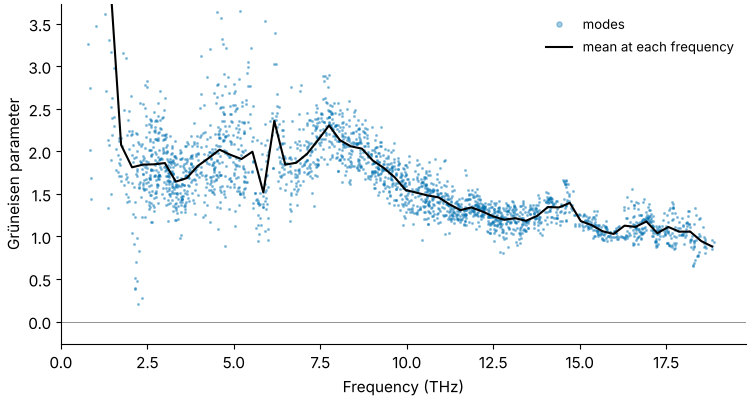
The volume Grüneisen parameters of 2,500 modes of F2 picked at random from the mesh, of which 20 lie outside the plot. A positive one softens as the crystal swells. Modes with a negative one hold 0.0% of the heat capacity at 300 K.

#### Expansion to first order

Warming at a fixed cell builds up a thermal pressure, positive in compression, whose slope with temperature is Σ c·γᵢ/V over the modes, where c is a mode's heat capacity. Letting the cell yield turns that into α = S·Σ c·γ/V. At 300 K, Cv = 2.4454 k per atom and V = 13.705 Å³ per atom, so Cv/V = 2.4635 MPa/K.

| Direction | γ, weighted by heat capacity | Thermal pressure's slope (MPa/K) | α (10⁻⁶/K) |
| --- | --- | --- | --- |
| xx | 1.716 | 4.227 | 6.92 |
| yy | 1.669 | 4.112 | 8.06 |
| zz | 2.413 | 5.945 | 16.20 |
| yz | 0.167 | 0.412 | 9.84 |
| xz | 0.162 | 0.398 | 6.66 |
| xy | −0.084 | −0.207 | −4.64 |

The first three add up to a volume coefficient of 31.2×10⁻⁶/K, and the shears are engineering strains. The tensor's principal values are 2.7, 9.6, 18.9×10⁻⁶/K. Zero-point motion alone swells the static cell by 0.66% in volume. The heat capacity at constant pressure adds T·V·α·C·α, which is 0.0495 k per atom at 300 K.

| T (K) | γ = αBV/Cv | α along a (10⁻⁶/K) | along b | along c | α volume | Volume over the static one (%) | Cp (J/(K mol of atoms)) |
| --- | --- | --- | --- | --- | --- | --- | --- |
| 30 | 4.567 | −1.29 | 1.31 | 4.70 | 5.29 | 0.664 | 1.382 |
| 40 | 3.443 | −0.83 | 1.75 | 5.54 | 7.10 | 0.670 | 2.458 |
| 50 | 2.958 | −0.23 | 2.14 | 6.29 | 8.88 | 0.678 | 3.580 |
| 75 | 2.468 | 1.34 | 3.05 | 7.95 | 13.10 | 0.705 | 6.339 |
| 100 | 2.253 | 2.67 | 4.06 | 9.35 | 16.90 | 0.743 | 8.975 |
| 125 | 2.121 | 3.73 | 5.06 | 10.54 | 20.18 | 0.789 | 11.397 |
| 150 | 2.032 | 4.56 | 5.93 | 11.51 | 22.89 | 0.843 | 13.524 |
| 200 | 1.922 | 5.72 | 7.27 | 12.96 | 26.88 | 0.968 | 16.848 |
| 250 | 1.861 | 6.45 | 8.16 | 13.92 | 29.46 | 1.110 | 19.148 |
| 300 | 1.825 | 6.92 | 8.74 | 14.57 | 31.17 | 1.262 | 20.744 |
| 350 | 1.801 | 7.23 | 9.14 | 15.01 | 32.34 | 1.421 | 21.882 |
| 400 | 1.785 | 7.45 | 9.42 | 15.32 | 33.16 | 1.584 | 22.719 |
| 450 | 1.774 | 7.61 | 9.63 | 15.55 | 33.75 | 1.752 | 23.357 |
| 500 | 1.766 | 7.73 | 9.78 | 15.72 | 34.19 | 1.922 | 23.859 |
| 600 | 1.755 | 7.89 | 9.98 | 15.95 | 34.79 | 2.267 | 24.602 |
| 700 | 1.749 | 7.99 | 10.11 | 16.10 | 35.17 | 2.617 | 25.139 |
| 800 | 1.744 | 8.06 | 10.19 | 16.20 | 35.41 | 2.970 | 25.559 |
| 900 | 1.741 | 8.10 | 10.25 | 16.26 | 35.59 | 3.325 | 25.908 |
| 1000 | 1.739 | 8.13 | 10.30 | 16.31 | 35.71 | 3.681 | 26.212 |

Under 30 K the mesh is too coarse for the few modes that count.

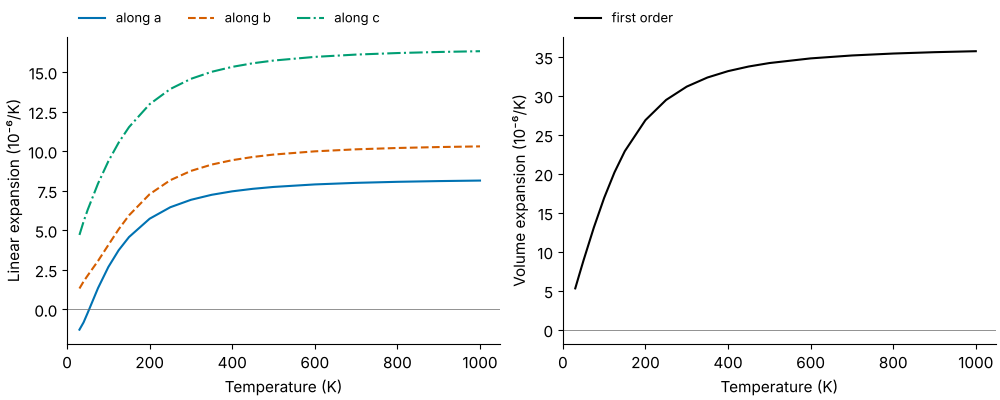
The coefficients of thermal expansion of F2, along the conventional cell's axes to first order (left) and of its volume (right).

#### The quasi-harmonic approximation over volume

At each of these volumes the cell's shape and the atoms were relaxed in the static potential, and the phonons were calculated again. Energies are in meV per atom, the static one being measured from the static minimum.

| Change (%) | Volume (Å³/atom) | Static energy | Static pressure (GPa) | Lowest mode (THz) | Mean (THz) | Phonons' free energy at 0 K | 300 K | 600 K | 900 K | In the fit |
| --- | --- | --- | --- | --- | --- | --- | --- | --- | --- | --- |
| −3.5 | 13.226 | 8.07 | 5.566 | 0.36 | 9.686 | 60.09 | 29.94 | −61.61 | −190.77 | no |
| −2.0 | 13.431 | 2.56 | 3.053 | 0.35 | 9.488 | 58.86 | 27.87 | −65.24 | −196.06 | no |
| −1.0 | 13.568 | 0.63 | 1.484 | 0.34 | 9.351 | 58.01 | 26.36 | −67.91 | −199.97 | no |
| 0.0 | 13.705 | 0.00 | 0.000 | 0.34 | 9.217 | 57.18 | 24.83 | −70.65 | −203.98 | no |
| 1.0 | 13.843 | 0.60 | −1.400 | 0.25i | 9.088 | 56.38 | 23.29 | −73.37 | −207.92 | no |
| 2.0 | 13.980 | 2.37 | −2.719 | 0.59i | 8.962 | 55.61 | 22.41 | −74.54 | −209.34 | no |
| 3.5 | 14.185 | 7.06 | −4.551 | 0.72i | 8.784 | 54.51 | 20.41 | −78.07 | −214.46 | no |
| 5.0 | 14.391 | 13.97 | −6.200 | 0.91i | 8.605 | 53.40 | 18.29 | −81.81 | −219.86 | no |
| 7.0 | 14.665 | 26.25 | −8.092 | 1.23i | 8.368 | 51.95 | 15.71 | −85.99 | −225.56 | no |
| 9.5 | 15.008 | 45.39 | −9.662 | 1.69i | 8.170 | 50.74 | 12.75 | −91.60 | −233.93 | no |

Modes that are imaginary or under 0.1 THz are left out of the sums, and take their entropy with them. So the fit uses the longest run of volumes round the static one in which a real lowest mode keeps a third of its frequency, the share that is left out changes by under 0.05%, the cell relaxed, and the results lie on smooth curves.

Fewer than five volumes remain, or the least free energy lies outside them even at 0 K, so this route gives no value.

#### Error bars

The first-order calculation was repeated with a supercell of 210 atoms, a mesh of 12×4×4 and strains of ±1.0%. Its lowest mode is 0.19 THz. At 300 K the two runs give the following.

| Run | α along a (10⁻⁶/K) | along b | along c | α volume | γ = αBV/Cv | Static B (GPa) | Cp (J/(K mol of atoms)) | Entropy (J/(K mol of atoms)) |
| --- | --- | --- | --- | --- | --- | --- | --- | --- |
| Main | 6.92 | 8.74 | 14.57 | 31.17 | 1.82 | 144.19 | 20.74 | 22.30 |
| Repeated | 6.65 | 9.58 | 14.39 | 31.59 | 1.85 | 144.22 | 20.75 | 22.35 |

| Value | Source | Arithmetic | Change |
| --- | --- | --- | --- |
| Volume expansion, first order (10⁻⁶/K) | supercell, mesh and strain | 31.59 − 31.17 | 0.42 |
| Grüneisen parameter, αBV/Cv | supercell, mesh and strain | 1.85 − 1.82 | 0.03 |
| Cp (J/(K mol of atoms)) | supercell, mesh and strain | 20.75 − 20.74 | 0.01 |
| Cp (J/(K mol of atoms)) | the expansion's bar | 2 × 0.42/31.17 × 0.41, which is Cp − Cv | 0.01 |
| Vibrational entropy (J/(K mol of atoms)) | supercell, mesh and strain | 22.35 − 22.30 | 0.05 |
| Static bulk modulus (GPa) | supercell, mesh and strain | 144.22 − 144.19 | 0.03 |

A value's bar is the root of the sum of the squares of its changes, and at least one in the last place that is printed.

### The polymorph's values

| At 300 K | Value | Error bar | The bar covers |
| --- | --- | --- | --- |
| Volume expansion, first order (10⁻⁶/K) | 31.2 | ±0.4 | supercell, mesh and strain |
| Grüneisen parameter, αBV/Cv | 1.82 | ±0.03 | supercell, mesh and strain |
| Cp (J/(K mol of atoms)) | 20.74 | ±0.01 | supercell, mesh and strain; the expansion's bar |
| Vibrational entropy (J/(K mol of atoms)) | 22.30 | ±0.05 | supercell, mesh and strain |
| Static bulk modulus (GPa) | 144.2 | ±0.1 | supercell, mesh and strain |
| Cp (J/(g K)) | 0.303 | ±0.001 | supercell, mesh and strain; the expansion's bar |
| Debye temperature of the hot limit, from the mean square frequency (K) | 644 | not calculated | nothing |

The linear expansion of F2 at 300 K, to first order and in 10⁻⁶/K, is:

| Run | Along a | Along b | Along c | Least principal value | Middle | Greatest |
| --- | --- | --- | --- | --- | --- | --- |
| Main | 6.9 | 8.7 | 14.6 | 2.7 | 9.6 | 18.9 |
| Repeated with other settings | 6.6 | 9.6 | 14.4 | 3.3 | 9.7 | 18.5 |

As a test, six supercells were drawn from the harmonic phonons' own distribution of displacements, with zero-point motion. This is the rms force that the harmonic constants miss in them, as a share of the whole, at the first of 100, 300 and 600 K where it passes 40%. A large share need not shift an element's mean frequency much.

| T (K) | All atoms of F2 | O | Sc | Pd | Th |
| --- | --- | --- | --- | --- | --- |
| 600 | 37% | 36% | 46% | 23% | 42% |

No bar covers anharmonicity beyond the quasi-harmonic level or the functional's error. For F2 the route over volume gave too little to compare with, so the expansion's bar lacks the two theories' difference, which may be its largest part. As relaxed in the potential, F2 has only the symmetry P1 within the tolerance used, so tensors' entries that DFT's P-1 forbids, and small differences between its equal sites, shouldn't be trusted. This potential isn't exactly invariant under rotation, so that need not be a real distortion. For Sc in F2 46% of the rms force isn't harmonic at 600 K, so that element's motion is rough from there. No separate long-range electric term is added to the phonons, so the splitting of longitudinal from transverse optical modes is missing at Γ and rough near it. Values above room temperature assume that the phase survives.

## Thermal conductivity of the lattice of polymorph F2

The potential here is PET-OMat (pet-omat-s v1.0.0), an open one that learned PBE and covers these elements. It has no spin–orbit coupling, and no bar covers that. Th is given a mass of 232.04, and the heat and damage of radioactive decay are left out.

Phonons carry heat in two ways. Each mode travels as a particle until it is scattered, which gives κ = Σ c·v·v·τ/V from its heat capacity c, group velocity v and lifetime τ. Where branches lie closer together than their widths, heat also passes between them like a wave. That second part, the coherence, comes from the terms of the Green–Kubo formula that join two different branches at one wave vector, each weighted by a Lorentzian of their difference in frequency with the sum of their widths. It is negligible in simple crystals, but its share grows with temperature, and it can dominate in large or soft cells. Both need the modes' widths, and so the cubic part of the energy.

Polymorph F2's values are those of ordering F2-1 (P-1, 42 atoms) alone. It stands for 100% of the weight at 300 K, which is its own and that of any other orderings that weren't calculated and are assigned to it. It is periodic, so disorder among the sites isn't included.

### Polymorph F2

The structure (42 atoms in the primitive cell) is at rest in the potential, and its harmonic constants come from a supercell of 420 atoms.

#### How anharmonic it is

Six supercells were drawn at each temperature from the harmonic phonons' own distribution of displacements, with zero-point motion and without modes under 0.3 THz. The measure is the rms of the force that the harmonic constants miss, over the rms of the whole force. Perturbation theory is taken here to be rough where that passes 0.4.

| T (K) | All atoms | O | Sc | Pd | Th |
| --- | --- | --- | --- | --- | --- |
| 100 | 0.181 | 0.170 | 0.239 | 0.176 | 0.192 |
| 300 | 0.254 | 0.244 | 0.362 | 0.184 | 0.264 |
| 600 | 0.374 | 0.359 | 0.464 | 0.231 | 0.424 |

#### Third-order force constants

Each atom of the primitive cell was moved by ±0.03 Å along each axis, together with each atom within 5.23 Å of it, in a supercell of 168 atoms. That took 67,680 supercells. From the force F on a third atom, Φ = −[F(+,+) − F(+,−) − F(−,+) + F(−,−)]/(4h²), where h is the step. The constants were kept for the 40,914 ordered sets of three atoms, the first in the primitive cell, that all lie within that range of one another. They should not depend on the order of the three, and averaging over the orders changed them by 1.29%. They should also sum to zero over any one atom, since moving the whole crystal costs nothing. The cut-off breaks that rule slightly, and restoring it changed them by 2.30%.

#### Widths

A mode decays into two others, or merges with one, at a rate given by the golden rule, and its width is that rate over 2π. The sum runs over a mesh of 99 wave vectors, of which 50 are distinct, with tetrahedra for the conservation of energy. Natural isotopes add a width that doesn't depend on temperature. Widths here are full widths in THz, and a lifetime is τ = 1/(2π × width). These are the optical modes at Γ. The rule fails for a mode that is wider than its frequency, and overstates the isotopes' width in a flat branch. No separate long-range electric term is added to the phonons, so the splitting of longitudinal from transverse optical modes is missing at Γ and rough near it.

| Mode | THz | Width at 100 K | 300 K | 600 K | From isotopes | Lifetime at 300 K (ps) |
| --- | --- | --- | --- | --- | --- | --- |
| 4 | 1.28 | 0.0321 | 0.1254 | 0.2608 | 0.0000 | 1.27 |
| 5 | 1.87 | 0.0065 | 0.0281 | 0.0594 | 0.0000 | 5.66 |
| 6 | 1.92 | 0.0106 | 0.0439 | 0.0920 | 0.0000 | 3.63 |
| 7 | 2.15 | 0.0065 | 0.0304 | 0.0651 | 0.0000 | 5.24 |
| 8 | 2.19 | 0.0072 | 0.0376 | 0.0810 | 0.0001 | 4.22 |
| 9 | 2.28 | 0.0101 | 0.0426 | 0.0898 | 0.0000 | 3.74 |
| 10 | 2.35 | 0.0050 | 0.0261 | 0.0565 | 0.0001 | 6.08 |
| 11 | 2.40 | 0.0116 | 0.0432 | 0.0899 | 0.0000 | 3.68 |
| 12 | 2.53 | 0.0041 | 0.0238 | 0.0525 | 0.0000 | 6.69 |
| 13 | 2.54 | 0.0075 | 0.0346 | 0.0738 | 0.0000 | 4.60 |
| 14 | 2.66 | 0.0067 | 0.0311 | 0.0670 | 0.0000 | 5.11 |
| 15 | 2.86 | 0.0166 | 0.0748 | 0.1593 | 0.0001 | 2.12 |
| 16 | 3.01 | 0.0187 | 0.0683 | 0.1416 | 0.0000 | 2.33 |
| 17 | 3.04 | 0.0082 | 0.0387 | 0.0832 | 0.0009 | 4.02 |
| 18 | 3.09 | 0.0135 | 0.0582 | 0.1233 | 0.0002 | 2.73 |
| 19 | 3.15 | 0.0128 | 0.0522 | 0.1100 | 0.0003 | 3.03 |
| 20 | 3.16 | 0.0160 | 0.0638 | 0.1339 | 0.0009 | 2.46 |
| 21 | 3.22 | 0.0142 | 0.0662 | 0.1414 | 0.0022 | 2.33 |
| 22 | 3.34 | 0.0129 | 0.0532 | 0.1123 | 0.0030 | 2.83 |
| 23 | 3.42 | 0.0140 | 0.0636 | 0.1361 | 0.0006 | 2.48 |
| 24 | 3.61 | 0.0156 | 0.0710 | 0.1516 | 0.0022 | 2.18 |
| 25 | 3.69 | 0.0163 | 0.0727 | 0.1552 | 0.0009 | 2.16 |
| 26 | 3.88 | 0.0346 | 0.1320 | 0.2748 | 0.0004 | 1.20 |
| 27 | 3.96 | 0.0251 | 0.1092 | 0.2315 | 0.0011 | 1.44 |
| 28 | 4.06 | 0.0168 | 0.0737 | 0.1566 | 0.0011 | 2.13 |
| 29 | 4.20 | 0.0290 | 0.1175 | 0.2475 | 0.0019 | 1.33 |
| 30 | 4.33 | 0.0409 | 0.1598 | 0.3336 | 0.0003 | 0.994 |
| 31 | 4.36 | 0.0299 | 0.1236 | 0.2601 | 0.0015 | 1.27 |
| 32 | 4.50 | 0.0180 | 0.0830 | 0.1783 | 0.0001 | 1.91 |
| 33 | 4.73 | 0.0652 | 0.2371 | 0.4888 | 0.0006 | 0.670 |
| 34 | 4.79 | 0.0291 | 0.1220 | 0.2577 | 0.0008 | 1.30 |
| 35 | 5.00 | 0.0197 | 0.0832 | 0.1769 | 0.0010 | 1.89 |
| 36 | 5.15 | 0.0378 | 0.1430 | 0.2987 | 0.0012 | 1.10 |
| 37 | 5.45 | 0.0536 | 0.2142 | 0.4500 | 0.0000 | 0.743 |
| 38 | 5.54 | 0.0496 | 0.1896 | 0.3959 | 0.0004 | 0.838 |
| 39 | 5.61 | 0.0541 | 0.2185 | 0.4610 | 0.0001 | 0.728 |
| 40 | 5.79 | 0.0440 | 0.1789 | 0.3785 | 0.0001 | 0.889 |
| 41 | 5.86 | 0.0397 | 0.1600 | 0.3366 | 0.0035 | 0.973 |
| 42 | 6.09 | 0.3644 | 1.1718 | 2.3839 | 0.0005 | 0.136 |
| 43 | 6.23 | 0.0985 | 0.3550 | 0.7367 | 0.0002 | 0.448 |
| 44 | 6.54 | 0.1358 | 0.4578 | 0.9390 | 0.0001 | 0.348 |
| 45 | 6.77 | 0.1257 | 0.4294 | 0.8827 | 0.0001 | 0.371 |
| 46 | 7.01 | 0.1945 | 0.6585 | 1.3509 | 0.0003 | 0.242 |
| 47 | 7.17 | 0.0698 | 0.2798 | 0.5957 | 0.0001 | 0.569 |
| 48 | 7.38 | 0.1781 | 0.6175 | 1.2699 | 0.0002 | 0.258 |
| 49 | 7.59 | 0.0954 | 0.3436 | 0.7150 | 0.0003 | 0.463 |
| 50 | 7.76 | 0.1358 | 0.4738 | 0.9786 | 0.0004 | 0.336 |
| 51 | 7.91 | 0.1296 | 0.4395 | 0.9117 | 0.0007 | 0.362 |
| 52 | 7.93 | 0.1354 | 0.4406 | 0.9039 | 0.0007 | 0.361 |
| 53 | 8.01 | 0.1388 | 0.4508 | 0.9240 | 0.0004 | 0.353 |
| 54 | 8.18 | 0.1340 | 0.4334 | 0.8909 | 0.0004 | 0.367 |
| 55 | 8.24 | 0.1311 | 0.4443 | 0.9182 | 0.0005 | 0.358 |
| 56 | 8.25 | 0.1051 | 0.3668 | 0.7635 | 0.0004 | 0.433 |
| 57 | 8.47 | 0.0960 | 0.3312 | 0.6899 | 0.0005 | 0.480 |
| 58 | 8.64 | 0.1229 | 0.4150 | 0.8606 | 0.0005 | 0.383 |
| 59 | 8.64 | 0.1134 | 0.3984 | 0.8333 | 0.0005 | 0.399 |
| 60 | 8.82 | 0.1596 | 0.5178 | 1.0633 | 0.0005 | 0.307 |
| 61 | 8.96 | 0.0964 | 0.3331 | 0.6947 | 0.0004 | 0.477 |
| 62 | 8.99 | 0.0698 | 0.2461 | 0.5137 | 0.0008 | 0.645 |
| 63 | 9.06 | 0.0820 | 0.2847 | 0.5960 | 0.0008 | 0.557 |
| 64 | 9.15 | 0.1968 | 0.5929 | 1.2021 | 0.0005 | 0.268 |
| 65 | 9.33 | 0.0823 | 0.2792 | 0.5812 | 0.0011 | 0.568 |
| 66 | 9.46 | 0.1205 | 0.3722 | 0.7614 | 0.0009 | 0.427 |
| 67 | 9.73 | 0.1206 | 0.3497 | 0.7091 | 0.0010 | 0.454 |
| 68 | 9.80 | 0.1051 | 0.3107 | 0.6326 | 0.0007 | 0.511 |
| 69 | 9.85 | 0.1226 | 0.3689 | 0.7487 | 0.0009 | 0.430 |
| 70 | 9.96 | 0.0936 | 0.2883 | 0.5894 | 0.0009 | 0.550 |
| 71 | 10.07 | 0.1089 | 0.3182 | 0.6452 | 0.0010 | 0.499 |
| 72 | 10.11 | 0.1276 | 0.3617 | 0.7305 | 0.0008 | 0.439 |
| 73 | 10.34 | 0.1393 | 0.4019 | 0.8122 | 0.0008 | 0.395 |
| 74 | 10.39 | 0.1216 | 0.3381 | 0.6804 | 0.0010 | 0.469 |
| 75 | 10.43 | 0.1147 | 0.3303 | 0.6676 | 0.0007 | 0.481 |
| 76 | 10.44 | 0.1773 | 0.4925 | 0.9856 | 0.0008 | 0.323 |
| 77 | 10.62 | 0.2144 | 0.5854 | 1.1678 | 0.0011 | 0.271 |
| 78 | 10.79 | 0.1511 | 0.4023 | 0.8026 | 0.0007 | 0.395 |
| 79 | 10.94 | 0.1254 | 0.3330 | 0.6640 | 0.0007 | 0.477 |
| 80 | 11.01 | 0.1373 | 0.3666 | 0.7317 | 0.0009 | 0.433 |
| 81 | 11.12 | 0.1100 | 0.3003 | 0.6009 | 0.0011 | 0.528 |
| 82 | 11.34 | 0.1206 | 0.3220 | 0.6417 | 0.0008 | 0.493 |
| 83 | 11.44 | 0.1159 | 0.3081 | 0.6128 | 0.0013 | 0.514 |
| 84 | 11.56 | 0.1339 | 0.3442 | 0.6810 | 0.0008 | 0.461 |
| 85 | 11.71 | 0.1074 | 0.2790 | 0.5553 | 0.0013 | 0.568 |
| 86 | 11.92 | 0.1567 | 0.3958 | 0.7798 | 0.0021 | 0.400 |
| 87 | 11.95 | 0.1269 | 0.3035 | 0.5935 | 0.0016 | 0.522 |
| 88 | 12.11 | 0.1169 | 0.2923 | 0.5763 | 0.0009 | 0.543 |
| 89 | 12.15 | 0.1358 | 0.3328 | 0.6538 | 0.0009 | 0.477 |
| 90 | 12.38 | 0.1312 | 0.3213 | 0.6335 | 0.0013 | 0.493 |
| 91 | 12.39 | 0.1886 | 0.4653 | 0.9187 | 0.0014 | 0.341 |
| 92 | 12.60 | 0.1239 | 0.2983 | 0.5854 | 0.0011 | 0.532 |
| 93 | 12.64 | 0.1530 | 0.3765 | 0.7410 | 0.0014 | 0.421 |
| 94 | 12.75 | 0.1292 | 0.3022 | 0.5889 | 0.0014 | 0.524 |
| 95 | 12.87 | 0.1663 | 0.3963 | 0.7734 | 0.0011 | 0.401 |
| 96 | 12.94 | 0.1008 | 0.2390 | 0.4676 | 0.0017 | 0.661 |
| 97 | 13.13 | 0.1864 | 0.4290 | 0.8339 | 0.0024 | 0.369 |
| 98 | 13.33 | 0.1560 | 0.3506 | 0.6777 | 0.0023 | 0.451 |
| 99 | 13.42 | 0.1156 | 0.2557 | 0.4929 | 0.0043 | 0.612 |
| 100 | 13.47 | 0.1187 | 0.2755 | 0.5369 | 0.0037 | 0.570 |
| 101 | 13.63 | 0.1460 | 0.3268 | 0.6319 | 0.0007 | 0.486 |
| 102 | 13.81 | 0.2002 | 0.4764 | 0.9304 | 0.0022 | 0.333 |
| 103 | 13.89 | 0.1575 | 0.3549 | 0.6880 | 0.0012 | 0.447 |
| 104 | 14.00 | 0.1532 | 0.3476 | 0.6741 | 0.0006 | 0.457 |
| 105 | 14.21 | 0.1470 | 0.3178 | 0.6111 | 0.0017 | 0.498 |
| 106 | 14.24 | 0.1740 | 0.3829 | 0.7373 | 0.0014 | 0.414 |
| 107 | 14.69 | 0.1854 | 0.3814 | 0.7254 | 0.0022 | 0.415 |
| 108 | 14.84 | 0.1622 | 0.3617 | 0.6975 | 0.0010 | 0.439 |
| 109 | 15.31 | 0.2467 | 0.4917 | 0.9289 | 0.0025 | 0.322 |
| 110 | 15.46 | 0.1626 | 0.3428 | 0.6550 | 0.0031 | 0.460 |
| 111 | 15.54 | 0.3488 | 0.6671 | 1.2476 | 0.0024 | 0.238 |
| 112 | 16.13 | 0.1717 | 0.3352 | 0.6300 | 0.0034 | 0.470 |
| 113 | 16.31 | 0.2648 | 0.5173 | 0.9698 | 0.0031 | 0.306 |
| 114 | 16.41 | 0.2114 | 0.4039 | 0.7537 | 0.0021 | 0.392 |
| 115 | 16.56 | 0.2590 | 0.4854 | 0.9022 | 0.0021 | 0.326 |
| 116 | 16.69 | 0.2791 | 0.5088 | 0.9400 | 0.0014 | 0.312 |
| 117 | 16.92 | 0.2569 | 0.4629 | 0.8533 | 0.0011 | 0.343 |
| 118 | 17.29 | 0.2535 | 0.4565 | 0.8404 | 0.0025 | 0.347 |
| 119 | 17.42 | 0.2138 | 0.3877 | 0.7144 | 0.0047 | 0.406 |
| 120 | 17.70 | 0.1775 | 0.3256 | 0.6011 | 0.0112 | 0.473 |
| 121 | 17.74 | 0.2455 | 0.4429 | 0.8150 | 0.0066 | 0.354 |
| 122 | 17.89 | 0.2158 | 0.3896 | 0.7165 | 0.0010 | 0.407 |
| 123 | 18.06 | 0.2567 | 0.4596 | 0.8430 | 0.0035 | 0.344 |
| 124 | 18.12 | 0.2165 | 0.3790 | 0.6918 | 0.0073 | 0.412 |
| 125 | 18.42 | 0.2424 | 0.4136 | 0.7504 | 0.0035 | 0.382 |
| 126 | 18.62 | 0.1921 | 0.3393 | 0.6194 | 0.0023 | 0.466 |

Over the whole mesh at 300 K, with the branches numbered by frequency and the means weighted by heat capacity:

| Branch | Mean THz | Heat capacity (kJ/(m³ K)) | Mean speed (km/s) | Mean width (THz) | Particle conductivity (mW/(m K)) |
| --- | --- | --- | --- | --- | --- |
| 1 | 0.84 | 23.7 | 1.147 | 0.0903 | 186.2 |
| 2 | 1.65 | 23.6 | 1.613 | 0.0561 | 242.2 |
| 3 | 1.87 | 23.6 | 1.414 | 0.0826 | 90.2 |
| 4 | 2.04 | 23.8 | 1.252 | 0.0950 | 48.1 |
| 5 | 2.18 | 23.7 | 1.324 | 0.0490 | 72.6 |
| 6 | 2.31 | 23.7 | 1.212 | 0.0504 | 50.8 |
| 7 | 2.43 | 23.7 | 1.061 | 0.0531 | 36.4 |
| 8 | 2.52 | 23.7 | 0.959 | 0.0420 | 33.5 |
| 9 | 2.60 | 23.6 | 0.865 | 0.0427 | 27.4 |
| 10 | 2.69 | 23.6 | 0.864 | 0.0472 | 26.3 |
| 11 | 2.78 | 23.6 | 0.754 | 0.0497 | 18.3 |
| 12 | 2.87 | 23.6 | 0.687 | 0.0518 | 14.8 |
| 13 | 2.94 | 23.5 | 0.744 | 0.0498 | 19.5 |
| 14 | 3.02 | 23.5 | 0.696 | 0.0562 | 15.0 |
| 15 | 3.10 | 23.5 | 0.737 | 0.0543 | 15.2 |
| 16 | 3.20 | 23.5 | 0.725 | 0.0579 | 14.3 |
| 17 | 3.28 | 23.4 | 0.527 | 0.0598 | 7.8 |
| 18 | 3.36 | 23.4 | 0.614 | 0.0601 | 10.3 |
| 19 | 3.46 | 23.4 | 0.715 | 0.0667 | 14.6 |
| 20 | 3.55 | 23.3 | 0.696 | 0.0717 | 11.3 |
| 21 | 3.64 | 23.3 | 0.735 | 0.0782 | 13.0 |
| 22 | 3.73 | 23.3 | 0.787 | 0.0908 | 11.0 |
| 23 | 3.81 | 23.3 | 0.695 | 0.1032 | 9.1 |
| 24 | 3.91 | 23.2 | 0.751 | 0.1068 | 10.9 |
| 25 | 4.01 | 23.2 | 0.891 | 0.1022 | 15.3 |
| 26 | 4.14 | 23.1 | 0.601 | 0.1088 | 6.0 |
| 27 | 4.22 | 23.1 | 0.726 | 0.1218 | 8.3 |
| 28 | 4.31 | 23.1 | 0.712 | 0.1308 | 8.6 |
| 29 | 4.41 | 23.0 | 0.713 | 0.1392 | 7.2 |
| 30 | 4.52 | 23.0 | 0.585 | 0.1329 | 4.1 |
| 31 | 4.60 | 22.9 | 0.614 | 0.1325 | 4.5 |
| 32 | 4.74 | 22.9 | 0.735 | 0.1750 | 4.7 |
| 33 | 4.87 | 22.8 | 0.613 | 0.1909 | 3.2 |
| 34 | 4.97 | 22.8 | 0.665 | 0.1662 | 4.3 |
| 35 | 5.12 | 22.7 | 0.637 | 0.2146 | 3.0 |
| 36 | 5.27 | 22.6 | 0.600 | 0.2857 | 2.6 |
| 37 | 5.38 | 22.6 | 0.450 | 0.3732 | 1.1 |
| 38 | 5.61 | 22.4 | 0.537 | 0.2675 | 1.5 |
| 39 | 5.77 | 22.4 | 0.586 | 0.2562 | 2.3 |
| 40 | 5.92 | 22.3 | 0.474 | 0.2658 | 1.3 |
| 41 | 6.08 | 22.2 | 0.487 | 0.4335 | 1.1 |
| 42 | 6.21 | 22.1 | 0.462 | 0.5208 | 0.8 |
| 43 | 6.37 | 22.0 | 0.581 | 0.3443 | 1.4 |
| 44 | 6.57 | 21.9 | 0.688 | 0.3512 | 2.1 |
| 45 | 6.82 | 21.7 | 0.607 | 0.3884 | 1.5 |
| 46 | 6.97 | 21.6 | 0.672 | 0.4771 | 1.6 |
| 47 | 7.14 | 21.5 | 0.502 | 0.4406 | 0.8 |
| 48 | 7.32 | 21.4 | 0.483 | 0.3996 | 0.8 |
| 49 | 7.48 | 21.3 | 0.564 | 0.3958 | 1.1 |
| 50 | 7.61 | 21.2 | 0.616 | 0.4528 | 1.2 |
| 51 | 7.73 | 21.2 | 0.631 | 0.4271 | 1.3 |
| 52 | 7.82 | 21.1 | 0.617 | 0.4101 | 1.2 |
| 53 | 7.94 | 21.0 | 0.541 | 0.3881 | 1.0 |
| 54 | 8.04 | 20.9 | 0.667 | 0.3879 | 1.6 |
| 55 | 8.15 | 20.9 | 0.670 | 0.3951 | 1.5 |
| 56 | 8.25 | 20.8 | 0.691 | 0.4374 | 1.4 |
| 57 | 8.39 | 20.7 | 0.713 | 0.3856 | 1.9 |
| 58 | 8.48 | 20.6 | 0.622 | 0.4126 | 1.2 |
| 59 | 8.59 | 20.5 | 0.716 | 0.3831 | 1.8 |
| 60 | 8.68 | 20.5 | 0.733 | 0.3827 | 1.8 |
| 61 | 8.79 | 20.4 | 0.767 | 0.3753 | 2.0 |
| 62 | 8.89 | 20.3 | 0.694 | 0.3676 | 1.7 |
| 63 | 8.99 | 20.2 | 0.753 | 0.3605 | 2.1 |
| 64 | 9.10 | 20.2 | 0.761 | 0.3867 | 1.9 |
| 65 | 9.22 | 20.1 | 0.845 | 0.3647 | 2.6 |
| 66 | 9.33 | 20.0 | 0.811 | 0.3947 | 2.1 |
| 67 | 9.45 | 19.9 | 0.767 | 0.3883 | 1.9 |
| 68 | 9.58 | 19.8 | 0.779 | 0.4085 | 2.0 |
| 69 | 9.68 | 19.7 | 0.794 | 0.3936 | 2.0 |
| 70 | 9.80 | 19.6 | 0.808 | 0.3886 | 2.1 |
| 71 | 9.93 | 19.5 | 0.825 | 0.3831 | 2.2 |
| 72 | 10.04 | 19.4 | 0.765 | 0.3834 | 1.9 |
| 73 | 10.17 | 19.3 | 0.759 | 0.3771 | 1.9 |
| 74 | 10.28 | 19.2 | 0.795 | 0.3865 | 1.9 |
| 75 | 10.41 | 19.1 | 0.680 | 0.3807 | 1.5 |
| 76 | 10.51 | 19.1 | 0.726 | 0.3900 | 1.7 |
| 77 | 10.62 | 19.0 | 0.705 | 0.3894 | 1.6 |
| 78 | 10.74 | 18.9 | 0.839 | 0.3651 | 2.2 |
| 79 | 10.89 | 18.7 | 0.811 | 0.3570 | 2.3 |
| 80 | 11.04 | 18.6 | 0.773 | 0.3296 | 2.1 |
| 81 | 11.17 | 18.5 | 0.637 | 0.3357 | 1.5 |
| 82 | 11.31 | 18.4 | 0.823 | 0.3440 | 2.3 |
| 83 | 11.44 | 18.3 | 0.616 | 0.3470 | 1.3 |
| 84 | 11.56 | 18.2 | 0.646 | 0.3333 | 1.6 |
| 85 | 11.68 | 18.1 | 0.568 | 0.3268 | 1.1 |
| 86 | 11.77 | 18.0 | 0.572 | 0.3219 | 1.2 |
| 87 | 11.89 | 17.9 | 0.502 | 0.3213 | 0.9 |
| 88 | 11.98 | 17.8 | 0.505 | 0.3312 | 0.9 |
| 89 | 12.09 | 17.7 | 0.645 | 0.3407 | 1.4 |
| 90 | 12.20 | 17.6 | 0.591 | 0.3528 | 1.2 |
| 91 | 12.29 | 17.6 | 0.708 | 0.3502 | 1.9 |
| 92 | 12.39 | 17.5 | 0.641 | 0.3357 | 1.4 |
| 93 | 12.52 | 17.3 | 0.542 | 0.3260 | 0.9 |
| 94 | 12.68 | 17.2 | 0.593 | 0.3290 | 1.2 |
| 95 | 12.85 | 17.1 | 0.619 | 0.3389 | 1.3 |
| 96 | 12.97 | 17.0 | 0.635 | 0.3240 | 1.3 |
| 97 | 13.07 | 16.9 | 0.557 | 0.3325 | 1.0 |
| 98 | 13.19 | 16.8 | 0.604 | 0.3236 | 1.2 |
| 99 | 13.35 | 16.6 | 0.370 | 0.2910 | 0.5 |
| 100 | 13.44 | 16.5 | 0.415 | 0.2981 | 0.6 |
| 101 | 13.61 | 16.4 | 0.489 | 0.3859 | 0.7 |
| 102 | 13.77 | 16.3 | 0.414 | 0.4345 | 0.4 |
| 103 | 14.02 | 16.0 | 0.508 | 0.4199 | 0.7 |
| 104 | 14.19 | 15.9 | 0.692 | 0.4113 | 1.2 |
| 105 | 14.50 | 15.6 | 0.668 | 0.4253 | 1.5 |
| 106 | 14.64 | 15.5 | 0.685 | 0.3914 | 1.6 |
| 107 | 14.94 | 15.2 | 0.902 | 0.3744 | 2.4 |
| 108 | 15.18 | 15.0 | 0.833 | 0.4073 | 2.6 |
| 109 | 15.43 | 14.8 | 0.574 | 0.4612 | 0.7 |
| 110 | 15.60 | 14.6 | 0.623 | 0.4377 | 0.9 |
| 111 | 15.74 | 14.5 | 0.745 | 0.3913 | 1.7 |
| 112 | 16.02 | 14.3 | 0.596 | 0.3655 | 0.8 |
| 113 | 16.31 | 14.0 | 0.491 | 0.4316 | 0.5 |
| 114 | 16.57 | 13.8 | 0.537 | 0.5272 | 0.5 |
| 115 | 16.70 | 13.7 | 0.506 | 0.5184 | 0.4 |
| 116 | 16.82 | 13.6 | 0.483 | 0.5377 | 0.4 |
| 117 | 16.99 | 13.4 | 0.620 | 0.5142 | 0.6 |
| 118 | 17.18 | 13.2 | 0.630 | 0.4173 | 0.8 |
| 119 | 17.31 | 13.1 | 0.479 | 0.4170 | 0.5 |
| 120 | 17.50 | 13.0 | 0.416 | 0.3754 | 0.5 |
| 121 | 17.64 | 12.8 | 0.430 | 0.3983 | 0.4 |
| 122 | 17.76 | 12.7 | 0.461 | 0.4366 | 0.6 |
| 123 | 18.04 | 12.5 | 0.564 | 0.4096 | 0.7 |
| 124 | 18.23 | 12.3 | 0.975 | 0.4464 | 1.8 |
| 125 | 18.43 | 12.2 | 0.994 | 0.4602 | 2.0 |
| 126 | 18.65 | 12.0 | 0.927 | 0.4931 | 1.4 |

The heat capacity comes to 2.46 MJ/(m³ K), and the last column to 1.20 W/(m K). The mean mode moves at 0.71 km/s and has a width of 0.29 THz, against a mean spacing between branches of 18.99/126 = 0.15 THz. Weighted by the particle conductivity, the median speed is 1.77 km/s, the median lifetime 4.2 ps and the median mean free path 6.5 nm.

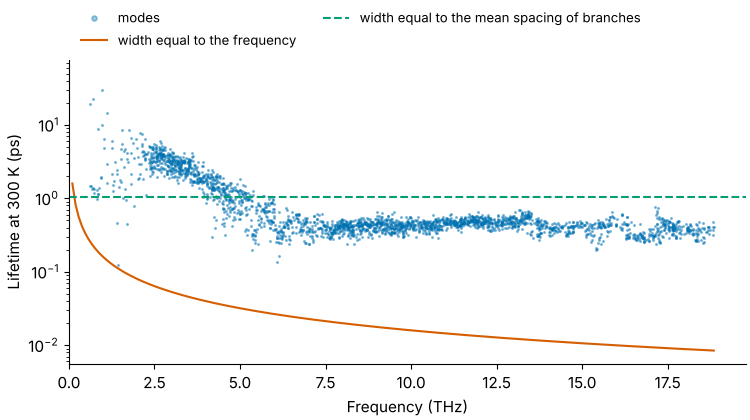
The lifetimes at 300 K of 2,500 modes of F2, picked at random from the mesh's distinct wave vectors. Modes below the dashed line overlap their neighbours, as do some above it where branches crowd. Below the solid line a mode would hardly oscillate, and none of those drawn lies there.

#### The conductivity

Conductivities are in W/(m K). x, y and z are the Cartesian axes in which the conventional cell's unit vectors are a = (1.000, 0.000, 0.000), b = (−0.156, 0.988, 0.000), c = (−0.157, −0.035, 0.987).

| T (K) | xx | yy | zz | yz | xz | xy | Mean as particles | Mean between branches | Mean in total | Width ÷ frequency, capped at 100%, mean by heat capacity |
| --- | --- | --- | --- | --- | --- | --- | --- | --- | --- | --- |
| 50 | 15.599 | 7.681 | 12.598 | 0.575 | 1.002 | −0.614 | 11.926 | 0.033 | 11.959 | 0.3% |
| 100 | 6.284 | 3.042 | 4.513 | 0.053 | 0.272 | −0.162 | 4.425 | 0.187 | 4.613 | 1.0% |
| 150 | 3.957 | 2.093 | 2.887 | −0.010 | 0.137 | −0.079 | 2.610 | 0.369 | 2.979 | 1.7% |
| 200 | 3.029 | 1.768 | 2.309 | −0.035 | 0.085 | −0.050 | 1.859 | 0.510 | 2.369 | 2.3% |
| 300 | 2.242 | 1.520 | 1.860 | −0.057 | 0.044 | −0.028 | 1.195 | 0.679 | 1.874 | 3.5% |
| 400 | 1.885 | 1.407 | 1.663 | −0.067 | 0.028 | −0.020 | 0.887 | 0.765 | 1.652 | 4.7% |
| 500 | 1.676 | 1.335 | 1.547 | −0.072 | 0.020 | −0.016 | 0.706 | 0.813 | 1.520 | 5.9% |
| 600 | 1.537 | 1.284 | 1.467 | −0.074 | 0.016 | −0.014 | 0.587 | 0.842 | 1.429 | 7.1% |
| 750 | 1.396 | 1.228 | 1.382 | −0.074 | 0.012 | −0.012 | 0.469 | 0.866 | 1.335 | 8.8% |
| 900 | 1.300 | 1.185 | 1.321 | −0.073 | 0.010 | −0.011 | 0.391 | 0.878 | 1.269 | 10.6% |

At 300 K the principal values are 1.51, 1.86 and 2.25, and the terms between branches give 36% of the mean. From 300 to 600 K the mean goes as T to the power −0.39, where particles with a classical heat capacity would give −1. The value at 50 K hangs on few modes, and is the least sure.

With the heat capacity C, the mean conductivity gives the diffusivity κ/C, which sets how fast a change of temperature spreads, and the effusivity √(κC), which sets how much heat a surface takes up.

| T (K) | κ (W/(m K)) | C (MJ/(m³ K)) | Diffusivity (mm²/s) | Effusivity (W √s/(m² K)) |
| --- | --- | --- | --- | --- |
| 100 | 4.61 | 1.08 | 4.27 | 2230 |
| 300 | 1.87 | 2.46 | 0.761 | 2150 |
| 600 | 1.43 | 2.86 | 0.500 | 2020 |

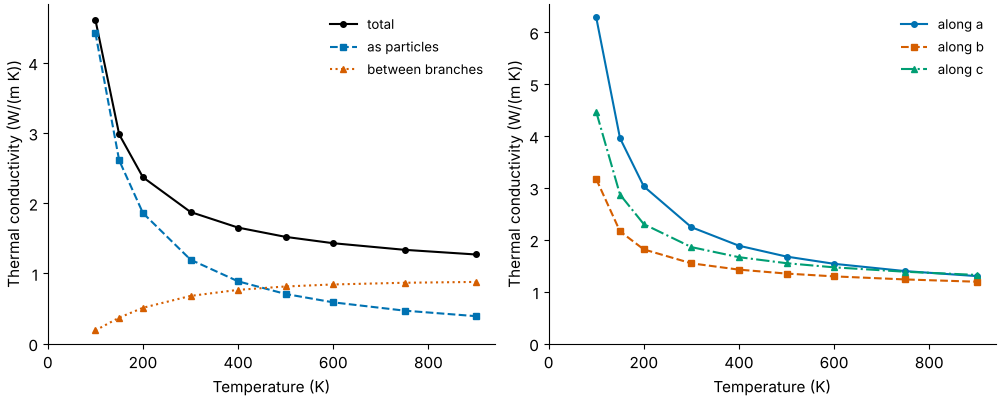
The lattice's thermal conductivity of F2, from the first run (on a mesh, with Lorentzian lines), as the mean over directions with its two parts (left), and in total along the conventional cell's axes (right).

#### Which phonons carry it

| Frequency (THz) | Particle conductivity at 300 K (mW/(m K)) |
| --- | --- |
| 0.00 to 0.95 | 224.2 |
| 0.95 to 1.90 | 331.3 |
| 1.90 to 2.85 | 291.0 |
| 2.85 to 3.79 | 141.1 |
| 3.79 to 4.74 | 67.8 |
| 4.74 to 5.69 | 17.9 |
| 5.69 to 6.64 | 8.2 |
| 6.64 to 7.59 | 6.8 |
| 7.59 to 8.54 | 12.5 |
| 8.54 to 9.49 | 17.1 |
| 9.49 to 10.43 | 15.8 |
| 10.43 to 11.38 | 14.2 |
| 11.38 to 12.33 | 10.8 |
| 12.33 to 13.28 | 8.7 |
| 13.28 to 14.23 | 4.0 |
| 14.23 to 15.18 | 8.0 |
| 15.18 to 16.12 | 4.5 |
| 16.12 to 17.07 | 2.5 |
| 17.07 to 18.02 | 3.2 |
| 18.02 to 18.97 | 5.6 |

| Mean free path up to (nm) | Share of the particle conductivity |
| --- | --- |
| 0.24 | 1.4% |
| 0.48 | 7.1% |
| 0.96 | 12.1% |
| 1.9 | 19.2% |
| 3.9 | 35.3% |
| 7.7 | 53.6% |
| 15 | 65.4% |
| 31 | 70.1% |
| 62 | 82.4% |

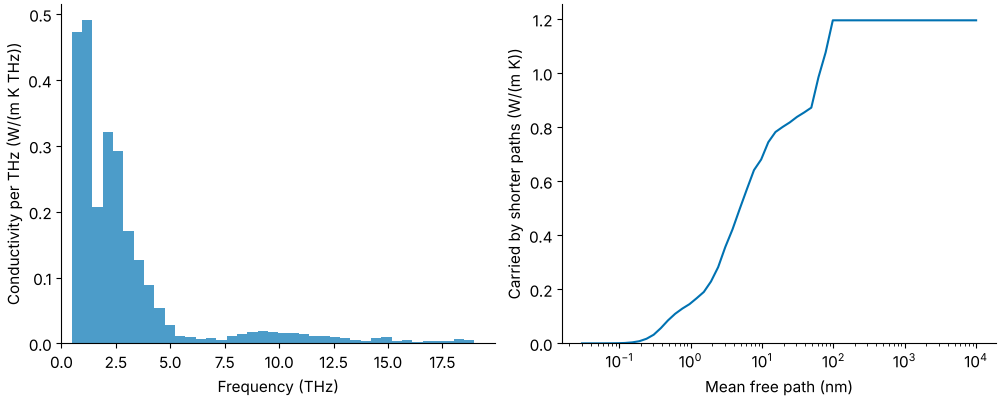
Which phonons of F2 carry the particle part of the conductivity at 300 K, by frequency (left) and accumulated over mean free path (right). Half of it comes from under 2.0 THz, and half from paths shorter than 6.5 nm.

Walls a distance L apart add a rate of about v/L to each mode. This is the mean conductivity with them, taking the terms between branches as unchanged, beside that of an isotopically pure crystal.

| T (K) | Large crystal | L = 10 nm | L = 30 nm | L = 100 nm | L = 1,000 nm | No isotopes |
| --- | --- | --- | --- | --- | --- | --- |
| 100 | 4.61 | 1.25 | 1.98 | 2.85 | 4.16 | 4.66 |
| 300 | 1.87 | 1.32 | 1.51 | 1.69 | 1.85 | 1.88 |
| 600 | 1.43 | 1.23 | 1.31 | 1.38 | 1.42 | 1.43 |

#### Convergence

At 300 K, as means over directions in W/(m K):

| Run | Wave vectors | Range of the constants (Å) | As particles | Between branches | Total |
| --- | --- | --- | --- | --- | --- |
| Main | 99 | 5.23 | 1.195 | 0.679 | 1.874 |
| Coarser mesh | 48 | 5.23 | 0.944 | 0.700 | 1.644 |
| Coarser mesh and shorter range | 48 | 4.29 | 0.985 | 0.700 | 1.685 |

The runs' differences give an error bar on the mean at 300 K. Where the finer mesh gives more, what a mesh misses is taken to go as its spacing.

| Source | Arithmetic | Change (W/(m K)) |
| --- | --- | --- |
| Mesh, carried on to an endless one | (1.874 − 1.644)/(∛(99/48) − 1) | 0.843 |
| Range of the constants | 1.685 − 1.644 | 0.041 |

The root of the sum of their squares is 0.844 W/(m K).

A finite mesh misses the longest sound waves, and relaxation times treat collisions that keep the crystal momentum as if they resisted the flow. Both tend to make the value too low, and leaving out four-phonon scattering and defects makes it too high.

### The polymorph's values

At 300 K the mean is 1.9 ± 0.8 W/(m K). That bar is the mean's alone, and covers the mesh and the range of the third-order constants, but those constants weren't tested against DFT for F2. It doesn't cover the harmonic supercell's size, four-phonon scattering, the shift of frequencies with temperature or defects, which may matter more.

At 300 K F2 conducts 2.24, 1.55 and 1.86 W/(m K) along its conventional axes a, b and c. Half of its particle part comes from mean free paths under 6.5 nm, and grains of 30 nm would bring the mean down to 1.51 W/(m K).

In F2 a coarser mesh changes the value at 300 K by −12%, so it isn't converged to better than that. As relaxed in the potential, F2 has only the symmetry P1 within the tolerance used, so tensors' entries that DFT's P-1 forbids, and small differences between its equal sites, shouldn't be trusted. This potential isn't exactly invariant under rotation, so that need not be a real distortion. For Sc in F2 46% of the rms force isn't harmonic at 600 K, so that element's motion is rough from there. No separate long-range electric term is added to the phonons, so the splitting of longitudinal from transverse optical modes is missing at Γ and rough near it. The values are for a perfect crystal, and assume that the phase survives at each temperature.



## Powder patterns and thermal motion of polymorph F2

DFT here is VASP in r²SCAN+rVV10.

The potential here is PET-OMat (pet-omat-s v1.0.0), an open one that learned PBE and covers these elements. It has no spin–orbit coupling, and no bar covers that. Th is given a mass of 232.04, and the heat and damage of radioactive decay are left out.

A powder pattern is how a laboratory would recognise the phase. The lines' places follow from the cell by Bragg's law, λ = 2d sin θ, and their strengths from the structure factor F = Σ f·exp(−2π² g·U·g)·exp(2πi g·r), summed over the atoms. Here g is the reciprocal vector of length 1/d, r an atom's place, U its tensor of mean square displacements, and f its scattering strength. For X-rays f starts at the atomic number and falls with sin θ/λ, and for neutrons it's a fixed length, which doesn't grow with the atomic number. Both come from standard tables for neutral, natural atoms. The wavelength is set to λ = 1.5406 Å (copper Kα₁) throughout.

Polymorph F2's values are those of ordering F2-1 (P-1, 42 atoms) alone. It stands for 100% of the weight at 300 K, which is its own and that of any other orderings that weren't calculated and are assigned to it. It is periodic, so disorder among the sites isn't included.

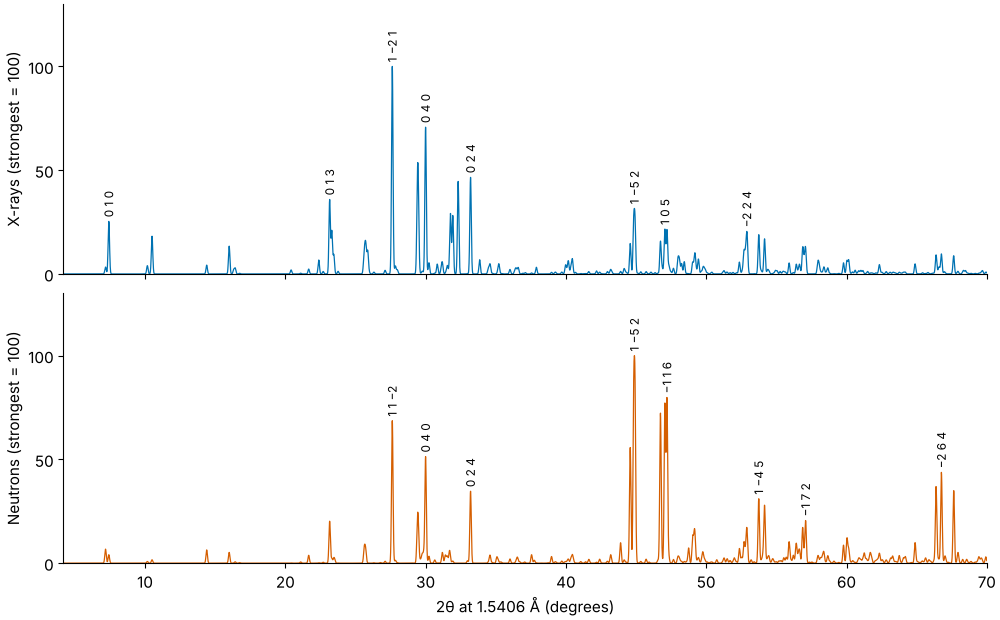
The calculated powder pattern of F2, for X-rays (top) and neutrons (bottom). Lines are given a full width of 0.12°, and some strong peaks are labelled, in the conventional cell of F2, by the reflection that adds the most at their top.

### Polymorph F2

DFT's static cell, in P-1, has a = 3.873, b = 12.017 and c = 12.379 Å, with α = 90.6°, β = 99.0° and γ = 98.9°. The thermal strain comes from PET-OMat's phonons in twelve strained cells. To first order it is the elastic compliance times Σ E·γ/V, where E is a mode's energy with its zero-point part, γ its Grüneisen tensor and V the volume. At 300 K that gives 0.29%, 0.37% and 0.56% along a, b and c. The cell then has a = 3.884, b = 12.062 and c = 12.449 Å, with α = 90.4°, β = 98.8° and γ = 99.0°, which is 1.3% larger in volume. The fractional coordinates are left as DFT's.

#### Thermal motion

An atom of mass m has U = Σ E·e·e*/(m·ω²), averaged over the mesh's wave vectors and summed over the branches, where E is a mode's energy with its zero-point part and e the atom's part of its eigenvector. These come from PET-OMat's harmonic phonons, on a mesh of 16×6×4. A finite mesh misses a little of the longest waves' motion. At 300 K the distinct sites have the following, in Å², with B = 8π²U for the mean.

| Element and Wyckoff letter | x | y | z | Least U | Middle | Greatest | Mean U | B |
| --- | --- | --- | --- | --- | --- | --- | --- | --- |
| O i | 0.8448 | 0.0369 | 0.6389 | 0.0046 | 0.0063 | 0.0070 | 0.0060 | 0.47 |
| O i | 0.7050 | 0.2267 | 0.2321 | 0.0052 | 0.0066 | 0.0087 | 0.0068 | 0.54 |
| O i | 0.2180 | 0.6263 | 0.9127 | 0.0053 | 0.0076 | 0.0092 | 0.0073 | 0.58 |
| O i | 0.0308 | 0.4507 | 0.6075 | 0.0074 | 0.0079 | 0.0085 | 0.0079 | 0.62 |
| O i | 0.0740 | 0.3259 | 0.7959 | 0.0060 | 0.0061 | 0.0072 | 0.0064 | 0.51 |
| O i | 0.8847 | 0.9144 | 0.8251 | 0.0050 | 0.0056 | 0.0064 | 0.0057 | 0.45 |
| O i | 0.4583 | 0.1828 | 0.7160 | 0.0056 | 0.0061 | 0.0067 | 0.0062 | 0.49 |
| O i | 0.4170 | 0.3039 | 0.5194 | 0.0053 | 0.0076 | 0.0086 | 0.0071 | 0.56 |
| O i | 0.1115 | 0.2119 | 0.9969 | 0.0055 | 0.0062 | 0.0069 | 0.0062 | 0.49 |
| O i | 0.6687 | 0.4630 | 0.8583 | 0.0059 | 0.0062 | 0.0124 | 0.0082 | 0.64 |
| O i | 0.4898 | 0.0647 | 0.9069 | 0.0056 | 0.0058 | 0.0061 | 0.0058 | 0.46 |
| O i | 0.6174 | 0.6044 | 0.7070 | 0.0056 | 0.0093 | 0.0164 | 0.0104 | 0.82 |
| O i | 0.7737 | 0.1362 | 0.4422 | 0.0051 | 0.0061 | 0.0088 | 0.0067 | 0.53 |
| Sc i | 0.1686 | 0.2672 | 0.1613 | 0.0043 | 0.0051 | 0.0061 | 0.0051 | 0.41 |
| Sc i | 0.1803 | 0.5039 | 0.7785 | 0.0046 | 0.0061 | 0.0093 | 0.0067 | 0.53 |
| Pd c | 0.0000 | 0.5000 | 0.0000 | 0.0040 | 0.0043 | 0.0075 | 0.0053 | 0.42 |
| Pd i | 0.5636 | 0.2669 | 0.3740 | 0.0037 | 0.0049 | 0.0066 | 0.0051 | 0.40 |
| Pd f | 0.5000 | 0.0000 | 0.5000 | 0.0032 | 0.0042 | 0.0061 | 0.0045 | 0.35 |
| Th a | 0.0000 | 0.0000 | 0.0000 | 0.0028 | 0.0031 | 0.0044 | 0.0034 | 0.27 |
| Th i | 0.5878 | 0.2710 | 0.8976 | 0.0034 | 0.0036 | 0.0042 | 0.0037 | 0.30 |
| Th i | 0.3518 | 0.9724 | 0.7313 | 0.0029 | 0.0034 | 0.0042 | 0.0035 | 0.28 |
| Th i | 0.9439 | 0.2395 | 0.6195 | 0.0033 | 0.0034 | 0.0040 | 0.0036 | 0.28 |
| Th h | 0.5000 | 0.5000 | 0.5000 | 0.0032 | 0.0039 | 0.0317 | 0.0130 | 1.02 |

| T (K) | Mean U of O | Mean U of Sc | Mean U of Pd | Mean U of Th |
| --- | --- | --- | --- | --- |
| 0 | 0.0032 | 0.0019 | 0.0012 | 0.0008 |
| 100 | 0.0038 | 0.0026 | 0.0020 | 0.0017 |
| 200 | 0.0052 | 0.0042 | 0.0034 | 0.0032 |
| 300 | 0.0070 | 0.0059 | 0.0050 | 0.0047 |
| 400 | 0.0089 | 0.0077 | 0.0066 | 0.0063 |
| 600 | 0.0128 | 0.0114 | 0.0098 | 0.0094 |
| 900 | 0.0188 | 0.0169 | 0.0146 | 0.0141 |

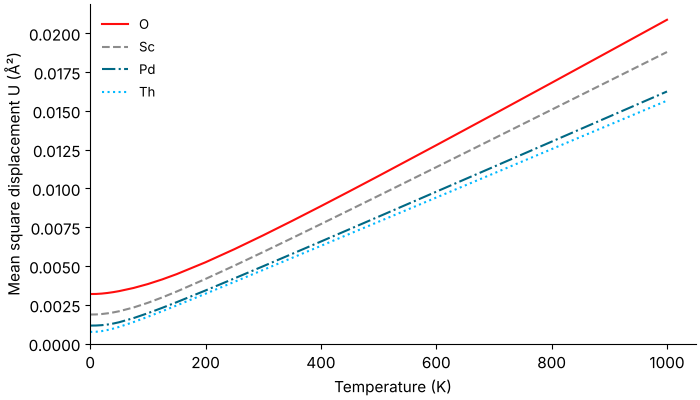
The harmonic mean square displacement along one direction in F2, averaged over directions and over each element's atoms. What remains at 0 K is zero-point motion.

#### The strongest X-ray line, worked through

For 0 4 0, d = 2.9765 Å, so 2θ = 30.00° and sin θ/λ = 0.1680 per Å. Each element's sum is over its atoms in the calculated cell of 42, and holds their phases and thermal factors.

| Element | f (electrons) | Sum, real part | Imaginary part |
| --- | --- | --- | --- |
| O | 6.17 | −1.449 | 0.000 |
| Sc | 16.09 | 3.762 | 0.000 |
| Pd | 39.26 | 3.783 | 0.000 |
| Th | 77.68 | 7.123 | 0.000 |

Adding f times each sum gives |F| = 753.4 electrons. The line's strength is |F|² times the number of equivalent reflections, 2, times the Lorentz and polarisation factor (1 + cos²2θ)/(sin²θ·cos θ) = 27.1. Neutrons have the same form without the factor 1 + cos²2θ.

#### Lines

From 2θ = 3.1° to 70°, 268 distinct reflections reach 1% of the strongest for X-rays or for neutrons. These are the 150 strongest. Reflections that overlap are listed apart.

| h k l | d (Å) | 2θ (°) | Equivalents | X-ray F (electrons) | X-ray strength (strongest = 100) | Neutron F (fm) | Neutron strength (strongest = 100) |
| --- | --- | --- | --- | --- | --- | --- | --- |
| 0 0 1 | 12.2958 | 7.18 | 2 | 37.9 | 4.8 | 12.0 | 8.6 |
| 0 1 0 | 11.9060 | 7.42 | 2 | 108.0 | 36.1 | 9.6 | 5.2 |
| 0 1 −1 | 8.6943 | 10.17 | 2 | 58.9 | 5.7 | 5.9 | 1.0 |
| 0 1 1 | 8.4190 | 10.50 | 2 | 129.8 | 25.9 | 8.6 | 2.1 |
| 0 0 2 | 6.1479 | 14.40 | 2 | 86.4 | 6.0 | 23.3 | 8.1 |
| 0 1 −2 | 5.5357 | 16.00 | 2 | 170.8 | 19.1 | 23.3 | 6.6 |
| 0 2 −1 | 5.4270 | 16.32 | 2 | 67.1 | 2.8 | 2.6 | 0.1 |
| 0 1 2 | 5.3923 | 16.43 | 2 | 79.0 | 3.9 | 8.4 | 0.8 |
| 0 2 −2 | 4.3471 | 20.41 | 2 | 83.4 | 2.8 | 4.1 | 0.1 |
| 0 0 3 | 4.0986 | 21.67 | 2 | 97.8 | 3.3 | 26.8 | 4.8 |
| 0 3 0 | 3.9687 | 22.38 | 2 | 171.1 | 9.6 | 6.3 | 0.2 |
| 0 1 3 | 3.8376 | 23.16 | 2 | 408.3 | 50.7 | 66.0 | 25.8 |
| 0 3 −1 | 3.8129 | 23.31 | 2 | 311.5 | 29.1 | 21.7 | 2.8 |
| 1 −1 0 | 3.7900 | 23.45 | 2 | 163.5 | 7.9 | 17.4 | 1.7 |
| 1 0 0 | 3.7888 | 23.46 | 2 | 127.0 | 4.8 | 0.5 | 0.0 |
| 1 0 −2 | 3.4771 | 25.60 | 2 | 152.7 | 5.8 | 21.5 | 2.3 |
| 1 0 1 | 3.4715 | 25.64 | 2 | 169.2 | 7.0 | 39.2 | 7.4 |
| 1 1 −1 | 3.4652 | 25.69 | 2 | 185.3 | 8.4 | 16.1 | 1.3 |
| −1 1 2 | 3.4597 | 25.73 | 2 | 187.8 | 8.6 | 36.5 | 6.4 |
| 1 1 0 | 3.4542 | 25.77 | 2 | 168.3 | 6.9 | 3.4 | 0.1 |
| −1 2 1 | 3.4406 | 25.87 | 2 | 249.1 | 15.0 | 1.4 | 0.0 |
| 0 3 2 | 3.2864 | 27.11 | 2 | 106.5 | 2.5 | 16.3 | 1.2 |
| 1 1 −2 | 3.2278 | 27.61 | 2 | 584.1 | 71.7 | 103.8 | 45.5 |
| 1 −2 1 | 3.2254 | 27.63 | 2 | 593.3 | 73.9 | 102.4 | 44.1 |
| 1 1 1 | 3.2014 | 27.85 | 2 | 161.9 | 5.4 | 20.5 | 1.7 |
| −1 2 2 | 3.1864 | 27.98 | 2 | 117.7 | 2.8 | 8.3 | 0.3 |
| 1 −1 2 | 3.0344 | 29.41 | 2 | 508.1 | 47.4 | 73.6 | 20.3 |
| 1 0 −3 | 3.0278 | 29.48 | 2 | 502.9 | 46.3 | 69.1 | 17.8 |
| 1 2 −1 | 3.0001 | 29.76 | 2 | 81.1 | 1.2 | 29.9 | 3.3 |
| 1 −3 0 | 2.9899 | 29.86 | 2 | 54.6 | 0.5 | 37.2 | 5.0 |
| 0 4 0 | 2.9765 | 30.00 | 2 | 753.4 | 100.0 | 133.6 | 64.3 |
| 0 1 4 | 2.9534 | 30.24 | 2 | 211.1 | 7.7 | 34.5 | 4.2 |
| 0 3 −3 | 2.8981 | 30.83 | 2 | 201.8 | 6.8 | 5.3 | 0.1 |
| 0 4 1 | 2.8719 | 31.12 | 2 | 146.1 | 3.5 | 8.4 | 0.2 |
| 1 −2 2 | 2.8654 | 31.19 | 2 | 178.2 | 5.1 | 36.0 | 4.4 |
| 1 2 −2 | 2.8472 | 31.39 | 2 | 30.3 | 0.1 | 35.3 | 4.1 |
| 1 1 2 | 2.8335 | 31.55 | 2 | 187.7 | 5.6 | 34.8 | 4.0 |
| −1 2 3 | 2.8201 | 31.70 | 2 | 151.5 | 3.6 | 47.5 | 7.3 |
| 1 2 1 | 2.8142 | 31.77 | 2 | 505.6 | 39.8 | 19.3 | 1.2 |
| −1 3 2 | 2.8000 | 31.94 | 2 | 509.0 | 39.9 | 19.8 | 1.3 |
| 0 2 −4 | 2.7679 | 32.32 | 2 | 650.7 | 63.5 | 0.0 | 0.0 |
| 0 2 4 | 2.6962 | 33.20 | 2 | 684.4 | 66.3 | 121.8 | 44.2 |
| 0 4 2 | 2.6458 | 33.85 | 2 | 268.2 | 9.8 | 4.5 | 0.1 |
| 1 −1 3 | 2.5999 | 34.47 | 2 | 171.4 | 3.8 | 14.5 | 0.6 |
| 1 2 −3 | 2.5920 | 34.58 | 2 | 155.5 | 3.1 | 31.8 | 2.8 |
| 1 −3 2 | 2.5899 | 34.61 | 2 | 159.9 | 3.3 | 22.6 | 1.4 |
| 1 3 −1 | 2.5563 | 35.08 | 2 | 24.2 | 0.1 | 36.1 | 3.5 |
| 1 −4 0 | 2.5470 | 35.21 | 2 | 165.9 | 3.4 | 13.9 | 0.5 |
| 1 3 0 | 2.5446 | 35.24 | 2 | 160.1 | 3.2 | 1.1 | 0.0 |
| 1 1 −4 | 2.4917 | 36.02 | 2 | 155.0 | 2.8 | 31.6 | 2.6 |
| 0 3 −4 | 2.4690 | 36.36 | 2 | 144.1 | 2.4 | 7.7 | 0.1 |
| 1 3 −2 | 2.4630 | 36.45 | 2 | 168.2 | 3.3 | 19.3 | 0.9 |
| 1 −4 1 | 2.4566 | 36.55 | 2 | 106.8 | 1.3 | 31.4 | 2.5 |
| −1 2 4 | 2.4528 | 36.61 | 2 | 179.6 | 3.7 | 12.8 | 0.4 |
| 0 3 4 | 2.3932 | 37.55 | 2 | 59.0 | 0.4 | 46.2 | 5.1 |
| 0 4 3 | 2.3724 | 37.89 | 2 | 208.1 | 4.6 | 8.7 | 0.2 |
| 1 −3 3 | 2.3091 | 38.97 | 2 | 12.5 | 0.0 | 35.1 | 2.7 |
| 1 3 2 | 2.2534 | 39.98 | 2 | 253.5 | 6.0 | 19.4 | 0.8 |
| −1 4 3 | 2.2426 | 40.18 | 2 | 285.8 | 7.6 | 30.5 | 2.0 |
| 1 −1 4 | 2.2332 | 40.35 | 2 | 219.9 | 4.5 | 36.3 | 2.7 |
| 1 0 −5 | 2.2277 | 40.46 | 2 | 328.7 | 9.9 | 47.7 | 4.7 |
| 1 4 −2 | 2.1298 | 42.41 | 2 | 122.2 | 1.2 | 35.6 | 2.4 |
| 1 3 −4 | 2.0935 | 43.18 | 2 | 90.1 | 0.6 | 37.0 | 2.5 |
| 1 −4 3 | 2.0919 | 43.21 | 2 | 135.7 | 1.5 | 36.7 | 2.5 |
| 0 3 5 | 2.0609 | 43.90 | 2 | 151.3 | 1.7 | 83.5 | 12.6 |
| 1 3 3 | 2.0496 | 44.15 | 2 | 219.4 | 3.6 | 32.8 | 1.9 |
| 0 5 3 | 2.0307 | 44.58 | 2 | 527.4 | 20.5 | 201.5 | 71.1 |
| 1 4 −3 | 2.0201 | 44.83 | 2 | 679.2 | 33.6 | 233.0 | 94.2 |
| 1 −5 2 | 2.0161 | 44.92 | 2 | 685.4 | 34.1 | 237.8 | 97.7 |
| 1 4 2 | 1.9830 | 45.72 | 2 | 152.0 | 1.6 | 38.1 | 2.4 |
| −2 1 1 | 1.9420 | 46.74 | 2 | 577.2 | 22.1 | 239.0 | 92.2 |
| 1 −1 5 | 1.9378 | 46.85 | 2 | 249.0 | 4.1 | 30.4 | 1.5 |
| 1 0 5 | 1.9297 | 47.05 | 2 | 677.9 | 30.0 | 246.2 | 96.7 |
| −1 1 6 | 1.9240 | 47.20 | 2 | 679.7 | 29.9 | 251.0 | 100.0 |
| 2 −1 0 | 1.9192 | 47.33 | 2 | 101.3 | 0.7 | 50.8 | 4.1 |
| 0 2 6 | 1.9188 | 47.34 | 2 | 250.4 | 4.0 | 9.0 | 0.1 |
| 0 6 −2 | 1.9064 | 47.66 | 2 | 247.6 | 3.9 | 38.3 | 2.3 |
| 2 0 0 | 1.8944 | 47.98 | 2 | 349.0 | 7.6 | 38.6 | 2.3 |
| 1 5 −1 | 1.8925 | 48.04 | 2 | 197.2 | 2.4 | 27.4 | 1.2 |
| −2 2 2 | 1.8902 | 48.10 | 2 | 317.2 | 6.2 | 35.2 | 1.9 |
| 1 5 0 | 1.8848 | 48.25 | 2 | 330.9 | 6.8 | 21.7 | 0.7 |
| −1 6 1 | 1.8778 | 48.44 | 2 | 365.1 | 8.1 | 25.5 | 1.0 |
| 0 4 5 | 1.8665 | 48.75 | 2 | 21.0 | 0.0 | 77.0 | 8.9 |
| 1 5 −2 | 1.8565 | 49.03 | 2 | 351.3 | 7.3 | 98.2 | 14.4 |
| 0 5 4 | 1.8538 | 49.10 | 2 | 168.2 | 1.7 | 58.4 | 5.1 |
| 1 −6 1 | 1.8515 | 49.17 | 2 | 388.1 | 8.9 | 96.9 | 13.9 |
| −2 1 3 | 1.8502 | 49.21 | 2 | 51.6 | 0.2 | 52.0 | 4.0 |
| 1 3 4 | 1.8494 | 49.23 | 2 | 355.1 | 7.4 | 36.8 | 2.0 |
| −1 4 5 | 1.8418 | 49.45 | 2 | 413.6 | 10.0 | 46.1 | 3.1 |
| 2 −2 1 | 1.8330 | 49.70 | 2 | 22.8 | 0.0 | 39.8 | 2.3 |
| 2 0 1 | 1.8298 | 49.79 | 2 | 210.8 | 2.6 | 42.2 | 2.6 |
| 2 −1 2 | 1.7571 | 52.00 | 2 | 8.5 | 0.0 | 46.9 | 3.0 |
| 0 1 −7 | 1.7459 | 52.36 | 2 | 374.9 | 7.2 | 72.9 | 7.1 |
| 2 −2 2 | 1.7408 | 52.53 | 2 | 31.6 | 0.1 | 48.1 | 3.1 |
| 2 0 2 | 1.7357 | 52.69 | 2 | 537.3 | 14.6 | 96.7 | 12.4 |
| 2 2 −2 | 1.7326 | 52.79 | 2 | 493.2 | 12.2 | 66.1 | 5.8 |
| −2 2 4 | 1.7298 | 52.89 | 2 | 578.6 | 16.8 | 112.3 | 16.6 |
| 2 −4 0 | 1.7284 | 52.93 | 2 | 512.7 | 13.1 | 62.4 | 5.1 |
| 1 −4 5 | 1.7044 | 53.74 | 2 | 540.0 | 14.1 | 125.2 | 20.1 |
| 1 3 −6 | 1.7040 | 53.75 | 2 | 517.5 | 12.9 | 124.7 | 19.9 |
| 1 0 6 | 1.6951 | 54.05 | 2 | 124.9 | 0.7 | 60.6 | 4.7 |
| 0 7 −1 | 1.6922 | 54.16 | 2 | 279.4 | 3.7 | 80.6 | 8.2 |
| 0 6 −4 | 1.6922 | 54.16 | 2 | 653.3 | 20.2 | 143.6 | 26.1 |
| 0 2 7 | 1.6702 | 54.93 | 2 | 224.1 | 2.3 | 19.1 | 0.4 |
| 1 −7 0 | 1.6537 | 55.52 | 2 | 161.9 | 1.2 | 48.9 | 2.9 |
| 1 5 3 | 1.6490 | 55.70 | 2 | 51.7 | 0.1 | 51.7 | 3.2 |
| 0 6 4 | 1.6432 | 55.91 | 2 | 407.0 | 7.3 | 97.7 | 11.5 |
| 1 6 −2 | 1.6352 | 56.21 | 2 | 147.9 | 1.0 | 63.8 | 4.8 |
| 1 −7 1 | 1.6310 | 56.36 | 2 | 28.6 | 0.0 | 47.4 | 2.7 |
| 2 3 −1 | 1.6295 | 56.42 | 2 | 389.6 | 6.6 | 89.0 | 9.4 |
| 2 0 3 | 1.6256 | 56.57 | 2 | 204.8 | 1.8 | 46.3 | 2.5 |
| −2 5 1 | 1.6234 | 56.65 | 2 | 377.6 | 6.1 | 78.5 | 7.2 |
| 1 6 1 | 1.6176 | 56.87 | 2 | 521.3 | 11.5 | 133.3 | 20.8 |
| 1 −3 6 | 1.6173 | 56.88 | 2 | 340.1 | 4.9 | 24.6 | 0.7 |
| 1 2 −7 | 1.6157 | 56.95 | 2 | 338.4 | 4.8 | 27.2 | 0.9 |
| 2 2 −4 | 1.6139 | 57.02 | 2 | 371.2 | 5.8 | 41.0 | 2.0 |
| 2 −5 0 | 1.6137 | 57.03 | 2 | 135.0 | 0.8 | 58.3 | 4.0 |
| 2 −4 2 | 1.6127 | 57.06 | 2 | 330.0 | 4.6 | 31.8 | 1.2 |
| 2 3 0 | 1.6123 | 57.08 | 2 | 31.2 | 0.0 | 47.3 | 2.6 |
| −1 7 2 | 1.6119 | 57.09 | 2 | 515.0 | 11.2 | 130.8 | 19.9 |
| 2 −3 3 | 1.5904 | 57.94 | 2 | 330.1 | 4.4 | 41.7 | 2.0 |
| 2 1 −5 | 1.5891 | 57.99 | 2 | 326.5 | 4.3 | 47.1 | 2.5 |
| 0 3 7 | 1.5874 | 58.06 | 2 | 328.2 | 4.4 | 7.6 | 0.1 |
| 2 3 −3 | 1.5810 | 58.32 | 2 | 101.3 | 0.4 | 51.3 | 3.0 |
| 2 1 3 | 1.5792 | 58.39 | 2 | 329.1 | 4.3 | 70.1 | 5.5 |
| −2 3 5 | 1.5724 | 58.67 | 2 | 320.4 | 4.1 | 63.6 | 4.5 |
| 1 4 5 | 1.5456 | 59.79 | 2 | 448.9 | 7.6 | 101.1 | 11.1 |
| −1 5 6 | 1.5401 | 60.02 | 2 | 447.4 | 7.5 | 98.0 | 10.3 |
| 1 −4 6 | 1.5395 | 60.05 | 2 | 174.4 | 1.1 | 64.4 | 4.5 |
| 0 0 8 | 1.5370 | 60.16 | 2 | 485.2 | 8.8 | 86.3 | 8.0 |
| 2 −2 4 | 1.5172 | 61.02 | 2 | 254.9 | 2.4 | 13.0 | 0.2 |
| 1 −1 7 | 1.5117 | 61.27 | 2 | 15.0 | 0.0 | 70.2 | 5.1 |
| 1 0 −8 | 1.5087 | 61.40 | 2 | 88.0 | 0.3 | 49.0 | 2.5 |
| −1 1 8 | 1.5027 | 61.67 | 2 | 55.7 | 0.1 | 63.8 | 4.2 |
| 0 8 0 | 1.4883 | 62.34 | 2 | 423.3 | 6.2 | 74.7 | 5.7 |
| 0 7 4 | 1.4683 | 63.28 | 2 | 135.9 | 0.6 | 63.0 | 3.9 |
| 2 4 1 | 1.4586 | 63.76 | 2 | 183.2 | 1.1 | 68.0 | 4.6 |
| 1 4 −7 | 1.4498 | 64.19 | 2 | 135.7 | 0.6 | 49.0 | 2.3 |
| 0 8 2 | 1.4359 | 64.88 | 2 | 370.1 | 4.3 | 30.1 | 0.9 |
| 0 5 −7 | 1.4358 | 64.89 | 2 | 286.1 | 2.6 | 106.4 | 10.9 |
| 2 4 2 | 1.4071 | 66.38 | 2 | 635.6 | 12.2 | 222.1 | 45.9 |
| 2 −2 5 | 1.4051 | 66.49 | 2 | 203.7 | 1.2 | 52.8 | 2.6 |
| 0 6 6 | 1.4032 | 66.59 | 2 | 381.7 | 4.4 | 46.7 | 2.0 |
| −2 6 4 | 1.4000 | 66.76 | 2 | 666.7 | 13.2 | 242.8 | 54.4 |
| 1 3 −8 | 1.3954 | 67.01 | 2 | 130.6 | 0.5 | 64.2 | 3.8 |
| 0 4 −8 | 1.3839 | 67.64 | 2 | 631.9 | 11.6 | 221.7 | 44.5 |
| 2 5 0 | 1.3789 | 67.92 | 2 | 187.7 | 1.0 | 58.0 | 3.0 |
| 0 7 5 | 1.3783 | 67.96 | 2 | 169.7 | 0.8 | 62.7 | 3.5 |
| 1 0 8 | 1.3526 | 69.43 | 2 | 51.6 | 0.1 | 61.3 | 3.3 |
| 2 4 3 | 1.3444 | 69.92 | 2 | 118.5 | 0.4 | 52.4 | 2.4 |

### Limits

As a test, six supercells were drawn from the harmonic phonons' own distribution of displacements, with zero-point motion. This is the rms force that the harmonic constants miss in them, as a share of the whole, at the first of 100, 300 and 600 K where it passes 40%. A large share need not shift an element's mean frequency much.

| T (K) | All atoms of F2 | O | Sc | Pd | Th |
| --- | --- | --- | --- | --- | --- |
| 600 | 37% | 36% | 46% | 23% | 42% |

Texture, absorption, anomalous scattering and diffuse scattering are left out. Each ordering is periodic, so lines that come only from its order would be weaker, broader or absent in a disordered sample. As relaxed in the potential, F2 has only the symmetry P1 within the tolerance used, so tensors' entries that DFT's P-1 forbids, and small differences between its equal sites, shouldn't be trusted. This potential isn't exactly invariant under rotation, so that need not be a real distortion. For Sc in F2 46% of the rms force isn't harmonic at 600 K, so that element's motion is rough from there. No separate long-range electric term is added to the phonons, so the splitting of longitudinal from transverse optical modes is missing at Γ and rough near it.

## Local structure and the atoms' vibrations of polymorph F2

The potential here is PET-OMat (pet-omat-s v1.0.0), an open one that learned PBE and covers these elements. It has no spin–orbit coupling, and no bar covers that. Th is given a mass of 232.04, and the heat and damage of radioactive decay are left out.

Total scattering and X-ray absorption fine structure see distances between atoms, blurred by vibration. Neighbours tend to move together, so the blur is less than their separate motions would give. For two atoms joined by the unit vector d, the mean square relative displacement is σ² = d·U₁·d + d·U₂·d − 2⟨(d·u₁)(d·u₂)⟩, where U is an atom's own mean square displacement and the last term is summed over all the phonons with their phases.

Polymorph F2's values are those of ordering F2-1 (P-1, 42 atoms) alone. It stands for 100% of the weight at 300 K, which is its own and that of any other orderings that weren't calculated and are assigned to it. It is periodic, so disorder among the sites isn't included.

### Polymorph F2

The phonons are PET-OMat's, from a supercell of 420 atoms and a mesh of 16×6×4 wave vectors. Distances are those of its static structure, with no thermal expansion.

#### Near contacts

Each row is a set of contacts that symmetry makes equal, in the first shell of its two elements. Two elements are listed if their shortest distance is within 1.25 times the larger of their nearest-neighbour distances. A shell ends at the widest gap in their distances that begins within 1.35 times the shortest. σ² is in Å². The last column is the share of the two atoms' separate motion at 300 K that their moving together removes.

| Pair | Length (Å) | In the primitive cell | σ² at 20 K | σ² at 100 K | σ² at 200 K | σ² at 300 K | σ² at 450 K | σ² at 600 K | Correlation |
| --- | --- | --- | --- | --- | --- | --- | --- | --- | --- |
| Sc–O | 2.116 | 1 | 0.0038 | 0.0039 | 0.0046 | 0.0057 | 0.0077 | 0.0099 | 43% |
| Sc–O | 2.117 | 1 | 0.0038 | 0.0039 | 0.0046 | 0.0057 | 0.0077 | 0.0099 | 43% |
| Sc–O | 2.119 | 1 | 0.0037 | 0.0039 | 0.0048 | 0.0060 | 0.0082 | 0.0105 | 49% |
| Sc–O | 2.120 | 1 | 0.0037 | 0.0039 | 0.0048 | 0.0061 | 0.0083 | 0.0106 | 48% |
| Sc–O | 2.127 | 1 | 0.0040 | 0.0045 | 0.0059 | 0.0077 | 0.0108 | 0.0139 | 50% |
| Sc–O | 2.129 | 1 | 0.0040 | 0.0045 | 0.0060 | 0.0078 | 0.0109 | 0.0141 | 49% |
| Sc–O | 2.162 | 1 | 0.0043 | 0.0046 | 0.0057 | 0.0073 | 0.0101 | 0.0131 | 42% |
| Sc–O | 2.162 | 1 | 0.0043 | 0.0046 | 0.0057 | 0.0073 | 0.0101 | 0.0130 | 42% |
| Sc–O | 2.185 | 1 | 0.0045 | 0.0049 | 0.0063 | 0.0082 | 0.0115 | 0.0149 | 37% |
| Sc–O | 2.185 | 1 | 0.0045 | 0.0049 | 0.0063 | 0.0082 | 0.0115 | 0.0148 | 37% |
| Sc–O | 2.192 | 1 | 0.0044 | 0.0047 | 0.0059 | 0.0076 | 0.0105 | 0.0136 | 33% |
| Sc–O | 2.194 | 1 | 0.0044 | 0.0047 | 0.0059 | 0.0077 | 0.0106 | 0.0138 | 33% |
| Sc–O | 2.206 | 1 | 0.0046 | 0.0049 | 0.0063 | 0.0081 | 0.0113 | 0.0147 | 31% |
| Sc–O | 2.207 | 1 | 0.0046 | 0.0049 | 0.0063 | 0.0082 | 0.0114 | 0.0148 | 31% |
| Sc–O | 2.221 | 1 | 0.0046 | 0.0049 | 0.0064 | 0.0084 | 0.0117 | 0.0151 | 31% |
| Sc–O | 2.221 | 1 | 0.0045 | 0.0049 | 0.0064 | 0.0083 | 0.0116 | 0.0150 | 31% |
| Sc–O | 2.222 | 1 | 0.0050 | 0.0060 | 0.0084 | 0.0114 | 0.0162 | 0.0211 | 24% |
| Sc–O | 2.224 | 1 | 0.0050 | 0.0060 | 0.0085 | 0.0115 | 0.0164 | 0.0214 | 24% |
| Sc–O | 2.225 | 1 | 0.0054 | 0.0069 | 0.0102 | 0.0140 | 0.0201 | 0.0263 | 26% |
| Sc–O | 2.225 | 1 | 0.0054 | 0.0069 | 0.0101 | 0.0139 | 0.0200 | 0.0262 | 26% |
| Sc–O | 2.281 | 1 | 0.0051 | 0.0057 | 0.0078 | 0.0104 | 0.0147 | 0.0192 | 25% |
| Sc–O | 2.284 | 1 | 0.0051 | 0.0057 | 0.0078 | 0.0104 | 0.0147 | 0.0192 | 25% |
| Sc–O | 2.368 | 1 | 0.0069 | 0.0089 | 0.0137 | 0.0193 | 0.0280 | 0.0369 | 4% |
| Sc–O | 2.370 | 1 | 0.0069 | 0.0089 | 0.0137 | 0.0193 | 0.0280 | 0.0369 | 4% |
| Pd–O | 2.013 | 1 | 0.0023 | 0.0023 | 0.0025 | 0.0029 | 0.0036 | 0.0045 | 70% |
| Pd–O | 2.013 | 1 | 0.0023 | 0.0023 | 0.0025 | 0.0029 | 0.0036 | 0.0044 | 70% |
| Pd–O | 2.020 | 1 | 0.0024 | 0.0024 | 0.0026 | 0.0030 | 0.0038 | 0.0048 | 74% |
| Pd–O | 2.021 | 1 | 0.0024 | 0.0024 | 0.0026 | 0.0030 | 0.0038 | 0.0047 | 73% |
| Pd–O | 2.021 | 1 | 0.0024 | 0.0024 | 0.0026 | 0.0030 | 0.0038 | 0.0047 | 73% |
| Pd–O | 2.022 | 1 | 0.0024 | 0.0024 | 0.0026 | 0.0030 | 0.0038 | 0.0048 | 69% |
| Pd–O | 2.022 | 1 | 0.0024 | 0.0024 | 0.0026 | 0.0030 | 0.0038 | 0.0048 | 74% |
| Pd–O | 2.022 | 1 | 0.0024 | 0.0024 | 0.0026 | 0.0030 | 0.0038 | 0.0048 | 69% |
| Pd–O | 2.022 | 1 | 0.0023 | 0.0023 | 0.0025 | 0.0029 | 0.0036 | 0.0045 | 66% |
| Pd–O | 2.023 | 1 | 0.0023 | 0.0023 | 0.0025 | 0.0029 | 0.0036 | 0.0045 | 66% |
| Pd–O | 2.023 | 1 | 0.0024 | 0.0024 | 0.0026 | 0.0031 | 0.0039 | 0.0048 | 74% |
| Pd–O | 2.024 | 1 | 0.0024 | 0.0024 | 0.0027 | 0.0031 | 0.0039 | 0.0048 | 75% |
| Pd–O | 2.037 | 1 | 0.0025 | 0.0025 | 0.0027 | 0.0031 | 0.0040 | 0.0050 | 70% |
| Pd–O | 2.037 | 1 | 0.0025 | 0.0025 | 0.0027 | 0.0031 | 0.0040 | 0.0050 | 70% |
| Pd–O | 2.050 | 1 | 0.0025 | 0.0026 | 0.0028 | 0.0033 | 0.0042 | 0.0053 | 66% |
| Pd–O | 2.050 | 1 | 0.0025 | 0.0026 | 0.0028 | 0.0033 | 0.0042 | 0.0053 | 66% |
| Th–O | 2.335 | 1 | 0.0029 | 0.0030 | 0.0036 | 0.0045 | 0.0061 | 0.0078 | 46% |
| Th–O | 2.335 | 1 | 0.0029 | 0.0030 | 0.0036 | 0.0045 | 0.0061 | 0.0078 | 46% |
| Th–O | 2.337 | 1 | 0.0029 | 0.0031 | 0.0037 | 0.0046 | 0.0062 | 0.0080 | 46% |
| Th–O | 2.337 | 1 | 0.0029 | 0.0031 | 0.0037 | 0.0046 | 0.0063 | 0.0080 | 45% |
| Th–O | 2.350 | 1 | 0.0031 | 0.0033 | 0.0041 | 0.0052 | 0.0071 | 0.0091 | 48% |
| Th–O | 2.351 | 1 | 0.0031 | 0.0033 | 0.0041 | 0.0052 | 0.0071 | 0.0091 | 48% |
| Th–O | 2.355 | 1 | 0.0031 | 0.0034 | 0.0042 | 0.0054 | 0.0074 | 0.0095 | 44% |
| Th–O | 2.356 | 1 | 0.0031 | 0.0034 | 0.0042 | 0.0054 | 0.0074 | 0.0096 | 44% |
| Th–O | 2.358 | 1 | 0.0032 | 0.0033 | 0.0041 | 0.0052 | 0.0070 | 0.0090 | 63% |
| Th–O | 2.358 | 1 | 0.0032 | 0.0033 | 0.0041 | 0.0051 | 0.0070 | 0.0090 | 63% |
| Th–O | 2.374 | 1 | 0.0033 | 0.0036 | 0.0045 | 0.0058 | 0.0081 | 0.0104 | 36% |
| Th–O | 2.375 | 1 | 0.0033 | 0.0036 | 0.0045 | 0.0059 | 0.0081 | 0.0105 | 36% |
| Th–O | 2.382 | 1 | 0.0032 | 0.0034 | 0.0042 | 0.0054 | 0.0074 | 0.0095 | 41% |
| Th–O | 2.383 | 1 | 0.0032 | 0.0034 | 0.0043 | 0.0054 | 0.0075 | 0.0096 | 40% |
| Th–O | 2.385 | 1 | 0.0032 | 0.0034 | 0.0042 | 0.0054 | 0.0074 | 0.0096 | 39% |
| Th–O | 2.385 | 1 | 0.0032 | 0.0034 | 0.0042 | 0.0054 | 0.0074 | 0.0095 | 39% |
| Th–O | 2.386 | 1 | 0.0032 | 0.0035 | 0.0045 | 0.0057 | 0.0079 | 0.0102 | 41% |
| Th–O | 2.387 | 1 | 0.0033 | 0.0035 | 0.0045 | 0.0058 | 0.0080 | 0.0103 | 41% |
| Th–O | 2.388 | 1 | 0.0029 | 0.0031 | 0.0040 | 0.0051 | 0.0069 | 0.0089 | 39% |
| Th–O | 2.388 | 1 | 0.0029 | 0.0031 | 0.0040 | 0.0051 | 0.0069 | 0.0089 | 39% |
| Th–O | 2.410 | 1 | 0.0035 | 0.0038 | 0.0050 | 0.0065 | 0.0091 | 0.0118 | 30% |
| Th–O | 2.410 | 1 | 0.0035 | 0.0038 | 0.0050 | 0.0065 | 0.0091 | 0.0118 | 30% |
| Th–O | 2.413 | 1 | 0.0034 | 0.0035 | 0.0044 | 0.0056 | 0.0077 | 0.0099 | 41% |
| Th–O | 2.416 | 1 | 0.0034 | 0.0036 | 0.0044 | 0.0056 | 0.0078 | 0.0100 | 41% |
| Th–O | 2.418 | 1 | 0.0035 | 0.0038 | 0.0050 | 0.0065 | 0.0090 | 0.0117 | 31% |
| Th–O | 2.420 | 1 | 0.0035 | 0.0038 | 0.0050 | 0.0065 | 0.0091 | 0.0118 | 31% |
| Th–O | 2.423 | 1 | 0.0036 | 0.0040 | 0.0053 | 0.0070 | 0.0098 | 0.0127 | 32% |
| Th–O | 2.423 | 1 | 0.0036 | 0.0040 | 0.0053 | 0.0069 | 0.0097 | 0.0126 | 33% |
| Th–O | 2.424 | 1 | 0.0034 | 0.0037 | 0.0048 | 0.0062 | 0.0086 | 0.0112 | 41% |
| Th–O | 2.426 | 1 | 0.0035 | 0.0038 | 0.0048 | 0.0063 | 0.0088 | 0.0113 | 35% |
| Th–O | 2.426 | 1 | 0.0034 | 0.0037 | 0.0048 | 0.0062 | 0.0087 | 0.0112 | 41% |
| Th–O | 2.426 | 1 | 0.0035 | 0.0037 | 0.0048 | 0.0062 | 0.0086 | 0.0111 | 31% |
| Th–O | 2.427 | 1 | 0.0035 | 0.0037 | 0.0048 | 0.0062 | 0.0087 | 0.0112 | 31% |
| Th–O | 2.427 | 1 | 0.0035 | 0.0038 | 0.0049 | 0.0063 | 0.0088 | 0.0114 | 35% |
| Th–O | 2.427 | 1 | 0.0034 | 0.0037 | 0.0048 | 0.0062 | 0.0086 | 0.0111 | 33% |
| Th–O | 2.428 | 1 | 0.0034 | 0.0037 | 0.0047 | 0.0061 | 0.0085 | 0.0110 | 33% |
| Th–O | 2.429 | 1 | 0.0032 | 0.0036 | 0.0047 | 0.0062 | 0.0086 | 0.0111 | 32% |
| Th–O | 2.432 | 1 | 0.0039 | 0.0046 | 0.0063 | 0.0085 | 0.0120 | 0.0157 | 47% |
| Th–O | 2.433 | 1 | 0.0032 | 0.0036 | 0.0048 | 0.0063 | 0.0087 | 0.0113 | 32% |
| Th–O | 2.436 | 1 | 0.0035 | 0.0038 | 0.0049 | 0.0064 | 0.0089 | 0.0115 | 38% |
| Th–O | 2.436 | 1 | 0.0039 | 0.0046 | 0.0064 | 0.0086 | 0.0123 | 0.0160 | 47% |
| Th–O | 2.437 | 1 | 0.0035 | 0.0038 | 0.0049 | 0.0064 | 0.0090 | 0.0116 | 38% |
| Th–O | 2.448 | 1 | 0.0041 | 0.0051 | 0.0073 | 0.0100 | 0.0143 | 0.0187 | 39% |
| Th–O | 2.450 | 1 | 0.0041 | 0.0051 | 0.0074 | 0.0101 | 0.0144 | 0.0189 | 39% |
| Th–O | 2.454 | 1 | 0.0036 | 0.0041 | 0.0055 | 0.0072 | 0.0102 | 0.0132 | 27% |
| Th–O | 2.454 | 1 | 0.0036 | 0.0041 | 0.0055 | 0.0072 | 0.0101 | 0.0132 | 27% |
| Th–O | 2.465 | 1 | 0.0033 | 0.0035 | 0.0044 | 0.0057 | 0.0079 | 0.0101 | 40% |
| Th–O | 2.466 | 1 | 0.0033 | 0.0035 | 0.0044 | 0.0057 | 0.0078 | 0.0101 | 41% |
| Th–O | 2.469 | 1 | 0.0038 | 0.0042 | 0.0055 | 0.0072 | 0.0101 | 0.0131 | 34% |
| Th–O | 2.470 | 1 | 0.0038 | 0.0042 | 0.0055 | 0.0072 | 0.0101 | 0.0132 | 34% |
| Th–O | 2.471 | 1 | 0.0033 | 0.0036 | 0.0046 | 0.0059 | 0.0082 | 0.0106 | 38% |
| Th–O | 2.472 | 1 | 0.0033 | 0.0036 | 0.0046 | 0.0060 | 0.0083 | 0.0107 | 38% |
| Th–O | 2.473 | 1 | 0.0036 | 0.0040 | 0.0053 | 0.0070 | 0.0098 | 0.0128 | 28% |
| Th–O | 2.473 | 1 | 0.0036 | 0.0040 | 0.0053 | 0.0071 | 0.0099 | 0.0128 | 28% |
| Th–O | 2.537 | 1 | 0.0040 | 0.0047 | 0.0067 | 0.0090 | 0.0128 | 0.0167 | 17% |
| Th–O | 2.537 | 1 | 0.0041 | 0.0048 | 0.0068 | 0.0092 | 0.0131 | 0.0171 | 17% |
| Th–O | 2.538 | 1 | 0.0040 | 0.0047 | 0.0066 | 0.0090 | 0.0128 | 0.0167 | 17% |
| Th–O | 2.539 | 1 | 0.0041 | 0.0049 | 0.0068 | 0.0093 | 0.0132 | 0.0172 | 17% |
| Th–O | 2.542 | 1 | 0.0043 | 0.0050 | 0.0071 | 0.0096 | 0.0137 | 0.0179 | 15% |
| Th–O | 2.544 | 1 | 0.0043 | 0.0050 | 0.0071 | 0.0097 | 0.0138 | 0.0181 | 15% |
| Th–O | 2.615 | 1 | 0.0043 | 0.0051 | 0.0074 | 0.0101 | 0.0145 | 0.0189 | 14% |
| Th–O | 2.617 | 1 | 0.0043 | 0.0052 | 0.0075 | 0.0102 | 0.0146 | 0.0191 | 13% |
| Th–O | 2.809 | 1 | 0.0096 | 0.0259 | 0.0487 | 0.0720 | 0.1073 | 0.1428 | −52% |
| Th–O | 2.814 | 1 | 0.0096 | 0.0259 | 0.0487 | 0.0720 | 0.1072 | 0.1426 | −52% |

Where a shell is narrow, a measurement sees its thermal σ² and the static variance of its lengths added together. By kind, and split at any gap of over 0.2 Å, these are:

| Pair | Contacts in the primitive cell | Mean length (Å) | Static variance (Å²) | Thermal σ² at 20 K (Å²) | At 300 K | Range of lengths (Å) | Range of σ² at 300 K |
| --- | --- | --- | --- | --- | --- | --- | --- |
| Sc–O | 24 | 2.203 | 0.0048 | 0.0047 | 0.0095 | 2.116 to 2.370 | 0.0057 to 0.0193 |
| Pd–O | 16 | 2.026 | 0.0001 | 0.0024 | 0.0030 | 2.013 to 2.050 | 0.0029 to 0.0033 |
| Th–O | 64 | 2.442 | 0.0083 | 0.0037 | 0.0087 | 2.335 to 2.814 | 0.0045 to 0.0720 |

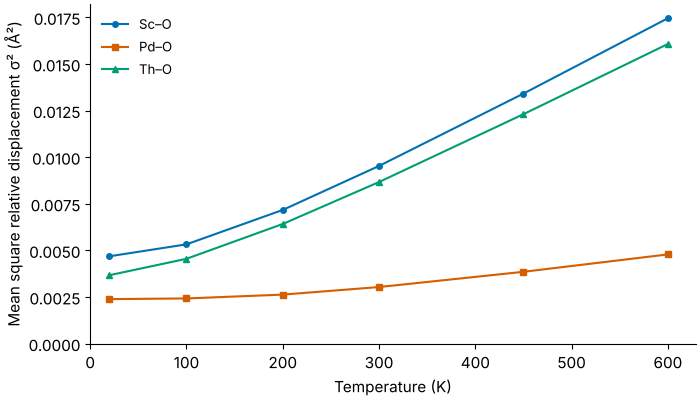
The mean σ² of each kind of near contact in F2. A stiff bond has a small value that rises slowly.

#### Pair distribution

Every pair within 13.5 Å adds a Gaussian of variance σ² at its distance. With ρᵢⱼ(r) the pairs of two elements per Å and per atom, each counted from both of its atoms, ρ the atoms per Å³ and w an element's weight, G(r) = Σ wᵢ·wⱼ·ρᵢⱼ(r)/(⟨w⟩²·r) − 4πr·ρ. Here ρ = 1/13.705. For X-rays w is taken as the atomic number, and for neutrons it is the natural element's scattering length in pymatgen's table. At 300 K, in 1/Å²:

| r (Å) | X-rays | neutrons |
| --- | --- | --- |
| 1.20 | −1.10 | −1.10 |
| 1.30 | −1.19 | −1.19 |
| 1.40 | −1.28 | −1.28 |
| 1.50 | −1.38 | −1.38 |
| 1.60 | −1.47 | −1.47 |
| 1.70 | −1.56 | −1.56 |
| 1.80 | −1.65 | −1.65 |
| 1.90 | −1.63 | −1.56 |
| 2.00 | −0.64 | 0.27 |
| 2.10 | −1.13 | 0.75 |
| 2.20 | −1.39 | 0.74 |
| 2.30 | 0.25 | 1.98 |
| 2.40 | 2.29 | 3.90 |
| 2.50 | 0.67 | 1.82 |
| 2.60 | −1.32 | −0.13 |
| 2.70 | −1.94 | −0.09 |
| 2.80 | −1.98 | 0.15 |
| 2.90 | −1.93 | −0.55 |
| 3.00 | −1.30 | −1.23 |
| 3.10 | −1.01 | −1.64 |
| 3.20 | −0.31 | −1.76 |
| 3.30 | −0.42 | −1.64 |
| 3.40 | −1.36 | −1.33 |
| 3.50 | −1.89 | −1.21 |
| 3.60 | −1.05 | −0.70 |
| 3.70 | −0.63 | −0.16 |
| 3.80 | 3.30 | 1.02 |
| 3.90 | 11.37 | 3.25 |
| 4.00 | 10.66 | 2.59 |
| 4.10 | 3.81 | 0.35 |
| 4.20 | −0.43 | −0.72 |
| 4.30 | −1.19 | −0.39 |
| 4.40 | −1.62 | 0.18 |
| 4.50 | −0.59 | 1.85 |
| 4.60 | 0.72 | 3.46 |
| 4.70 | 0.30 | 3.08 |
| 4.80 | −1.03 | 1.51 |
| 4.90 | −1.47 | −0.14 |
| 5.00 | −2.57 | −1.67 |
| 5.10 | −3.58 | −2.58 |
| 5.20 | −3.45 | −2.58 |
| 5.30 | −3.34 | −2.51 |
| 5.40 | −3.12 | −2.56 |
| 5.50 | −1.13 | −2.10 |
| 5.60 | 0.81 | −1.51 |
| 5.70 | 0.15 | −1.14 |
| 5.80 | −0.04 | −0.36 |
| 5.90 | 0.03 | 0.80 |
| 6.00 | 0.89 | 2.17 |
| 6.10 | 0.99 | 2.22 |
| 6.20 | 0.61 | 1.36 |
| 6.30 | −0.13 | 0.56 |
| 6.40 | −1.38 | −0.32 |
| 6.50 | −0.94 | −0.49 |
| 6.60 | 0.92 | 0.11 |
| 6.70 | 5.79 | 1.72 |
| 6.80 | 7.64 | 2.33 |
| 6.90 | 2.60 | 0.99 |
| 7.00 | −0.55 | 0.05 |
| 7.10 | −1.31 | 0.21 |
| 7.20 | −1.37 | 0.49 |
| 7.30 | −1.56 | −0.20 |
| 7.40 | −1.70 | −1.21 |
| 7.50 | −1.90 | −1.94 |
| 7.60 | −1.89 | −2.03 |
| 7.70 | −1.14 | −1.61 |
| 7.80 | 0.12 | −0.93 |
| 7.90 | −0.95 | −1.00 |
| 8.00 | −1.02 | −0.82 |

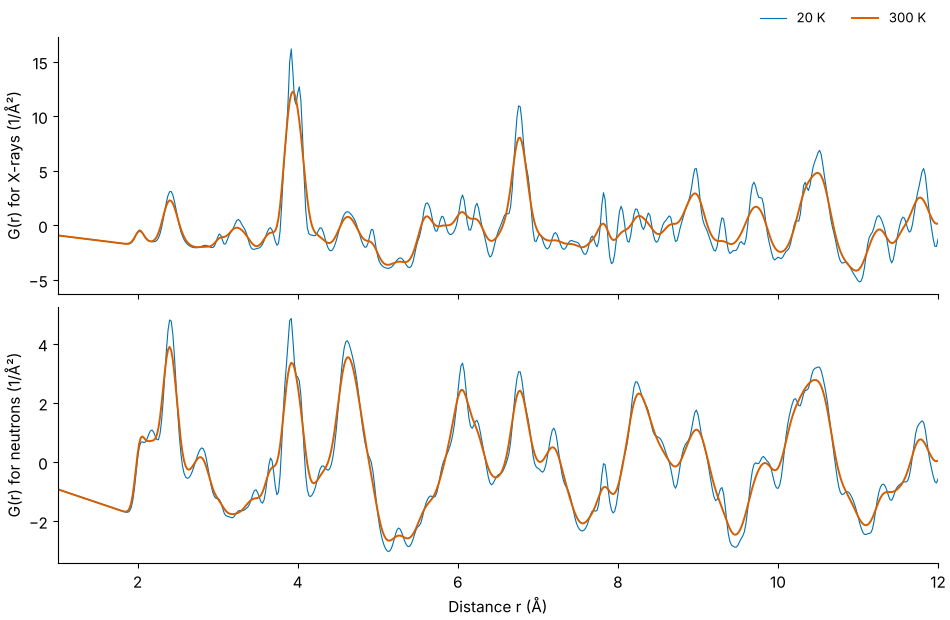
The reduced pair distribution function of F2 at 20 and 300 K, weighted for X-rays and for neutrons. The peaks' widths come from harmonic vibration alone, with no instrument's blur.

#### Kinetic energies and isotopes

An atom's kinetic energy K is half of its share of every mode's energy, and its mean force constant is its mass times its mean square angular frequency. K exceeds the classical 3kT/2 by an amount that, when hot, goes as the force constant over the mass, so among one element's sites the stiffest draws the heavy isotopes most. Modes too soft to count elsewhere are given their classical energy here. For a nominal isotope one unit heavier than the element's mean mass m, whether or not it has one, ln β = (K/kT − 3/2)/(m + 1), to first order in the mass. For the first site below at 300 K that is (51.488/25.852 − 1.5)/(16.00 + 1) = 28.92×10⁻³. Between two phases at equilibrium the difference of their 1000 ln β is the vibrational part of the fractionation, per thousand. In the heaviest elements the nucleus's size matters more.

| Element | Atoms | Nearest neighbour (Å) | K at 20 K (meV) | K at 300 K | K at 600 K | Force constant (N/m) | 1000 ln β at 300 K | At 600 K |
| --- | --- | --- | --- | --- | --- | --- | --- | --- |
| O | 1 | 2.023 | 38.290 | 51.488 | 84.323 | 176 | 28.92 | 7.70 |
| O | 1 | 2.013 | 38.135 | 51.622 | 84.414 | 178 | 29.23 | 7.80 |
| O | 1 | 2.037 | 35.722 | 50.101 | 83.553 | 155 | 25.76 | 6.82 |
| O | 1 | 2.185 | 32.329 | 47.972 | 82.366 | 124 | 20.92 | 5.47 |
| O | 1 | 2.162 | 36.799 | 50.503 | 83.756 | 160 | 26.68 | 7.05 |
| O | 1 | 2.192 | 38.350 | 51.321 | 84.204 | 172 | 28.54 | 7.56 |
| O | 1 | 2.374 | 35.073 | 49.412 | 83.151 | 145 | 24.20 | 6.37 |
| O | 1 | 2.050 | 36.749 | 50.533 | 83.779 | 161 | 26.75 | 7.08 |
| O | 1 | 2.037 | 35.734 | 50.105 | 83.555 | 155 | 25.77 | 6.83 |
| O | 1 | 2.116 | 34.753 | 49.271 | 83.076 | 143 | 23.88 | 6.28 |
| O | 1 | 2.021 | 37.474 | 51.460 | 84.337 | 176 | 28.86 | 7.72 |
| O | 1 | 2.382 | 35.974 | 49.871 | 83.399 | 151 | 25.24 | 6.65 |
| O | 1 | 2.024 | 34.010 | 49.361 | 83.162 | 145 | 24.08 | 6.38 |
| O | 1 | 2.021 | 37.394 | 51.414 | 84.311 | 176 | 28.75 | 7.69 |
| O | 1 | 2.013 | 38.069 | 51.582 | 84.391 | 178 | 29.14 | 7.78 |
| O | 1 | 2.022 | 40.348 | 52.760 | 85.025 | 194 | 31.82 | 8.50 |
| O | 1 | 2.383 | 35.951 | 49.858 | 83.392 | 151 | 25.21 | 6.64 |
| O | 1 | 2.375 | 35.056 | 49.400 | 83.145 | 144 | 24.17 | 6.36 |
| O | 1 | 2.023 | 34.052 | 49.379 | 83.171 | 145 | 24.12 | 6.39 |
| O | 1 | 2.162 | 36.830 | 50.518 | 83.764 | 161 | 26.71 | 7.06 |
| O | 1 | 2.117 | 34.687 | 49.235 | 83.057 | 142 | 23.79 | 6.26 |
| O | 1 | 2.020 | 40.386 | 52.790 | 85.042 | 195 | 31.88 | 8.52 |
| O | 1 | 2.050 | 36.838 | 50.584 | 83.808 | 162 | 26.87 | 7.11 |
| O | 1 | 2.022 | 38.261 | 51.475 | 84.315 | 175 | 28.89 | 7.69 |
| O | 1 | 2.185 | 32.288 | 47.948 | 82.353 | 124 | 20.87 | 5.46 |
| O | 1 | 2.194 | 38.272 | 51.278 | 84.180 | 172 | 28.44 | 7.54 |
| Sc | 1 | 2.116 | 23.112 | 43.784 | 80.137 | 186 | 4.21 | 1.09 |
| Sc | 1 | 2.127 | 21.574 | 43.233 | 79.850 | 165 | 3.75 | 0.97 |
| Sc | 1 | 2.117 | 23.108 | 43.780 | 80.135 | 186 | 4.21 | 1.09 |
| Sc | 1 | 2.129 | 21.665 | 43.262 | 79.865 | 166 | 3.77 | 0.97 |
| Pd | 1 | 2.021 | 17.678 | 42.557 | 79.535 | 340 | 1.36 | 0.36 |
| Pd | 1 | 2.013 | 17.607 | 42.508 | 79.510 | 335 | 1.34 | 0.35 |
| Pd | 1 | 2.013 | 17.645 | 42.523 | 79.518 | 337 | 1.35 | 0.35 |
| Pd | 1 | 2.022 | 18.125 | 42.626 | 79.572 | 346 | 1.39 | 0.36 |
| Th | 1 | 2.337 | 12.412 | 40.406 | 78.385 | 307 | 0.27 | 0.07 |
| Th | 1 | 2.351 | 11.554 | 40.201 | 78.281 | 268 | 0.24 | 0.06 |
| Th | 1 | 2.335 | 12.175 | 40.330 | 78.346 | 292 | 0.26 | 0.07 |
| Th | 1 | 2.356 | 11.754 | 40.210 | 78.284 | 269 | 0.24 | 0.06 |
| Th | 1 | 2.335 | 12.151 | 40.323 | 78.342 | 291 | 0.26 | 0.07 |
| Th | 1 | 2.358 | 9.688 | 39.925 | 78.140 | 216 | 0.19 | 0.05 |
| Th | 1 | 2.355 | 11.755 | 40.209 | 78.283 | 269 | 0.24 | 0.06 |
| Th | 1 | 2.350 | 11.578 | 40.207 | 78.284 | 269 | 0.24 | 0.06 |

### Limits

As a test, six supercells were drawn from the harmonic phonons' own distribution of displacements, with zero-point motion. This is the rms force that the harmonic constants miss in them, as a share of the whole, at the first of 100, 300 and 600 K where it passes 40%. A large share need not shift an element's mean frequency much.

| T (K) | All atoms of F2 | O | Sc | Pd | Th |
| --- | --- | --- | --- | --- | --- |
| 600 | 37% | 36% | 46% | 23% | 42% |

The motion is harmonic, so the peaks are symmetric. These values have no error bar of their own. As relaxed in the potential, F2 has only the symmetry P1 within the tolerance used, so tensors' entries that DFT's P-1 forbids, and small differences between its equal sites, shouldn't be trusted. This potential isn't exactly invariant under rotation, so that need not be a real distortion. For Sc in F2 46% of the rms force isn't harmonic at 600 K, so that element's motion is rough from there. No separate long-range electric term is added to the phonons, so the splitting of longitudinal from transverse optical modes is missing at Γ and rough near it.

## Optical properties of Th4Sc2Pd2O13 in polymorph F2

Values are for ordering F2-1 (P-1) alone. It stands for 100% of this polymorph's weight at 300 K, which includes any orderings that have no DFT of their own.

#### Set-up

The cell has 42 atoms, and these vectors in Å, which fix the axes x, y and z and all fractional coordinates: a₁ = (3.8727, 0.0009, -0.0001); a₂ = (-1.8689, 11.8707, -0.0039); a₃ = (-1.9300, -0.4301, 12.2201). The ground state is that of r²SCAN+rVV10 in VASP, at 600 eV on a 5×2×2 mesh, with 368 valence electrons.

(This output is printed above, under “Charges and bonding of Th4Sc2Pd2O13 in polymorph F2”.)

Its density was then held while many empty bands were found on other meshes. ε₂ is the sum of the squared dipoles of all the vertical transitions at each energy, integrated by tetrahedra, and ε₁ follows from it by the Kramers–Kronig relation. This treats electrons and holes as independent, so it has no excitons, no local fields and no transitions that need a phonon. These are the optical run's main settings.

```
ENCUT = 600
NBANDS = 350
ISMEAR = -5
SIGMA = 0.03
METAGGA = R2SCAN
LUSE_VDW = True
BPARAM = 11.95
CPARAM = 0.0093
ICHARG = 11
LOPTICS = True
OMEGAMAX = 120
NEDOS = 12001
CSHIFT = 1e-06
```

#### Convergence

On the 3×2×2 mesh VASP's real part begins with the static tensor:

```
  frequency dependent      REAL DIELECTRIC FUNCTION (independent particle, no local field effects) density-density
     E(ev)        X           Y           Z          XY          YZ          ZX
    0.000000    4.754069    5.270796    5.356455   -0.001285   -0.355157    0.031983
```

On the 7×2×2 mesh VASP's real part begins with the static tensor:

```
  frequency dependent      REAL DIELECTRIC FUNCTION (independent particle, no local field effects) density-density
     E(ev)        X           Y           Z          XY          YZ          ZX
    0.000000    4.741295    5.276237    5.350472    0.004221   -0.361514    0.029806
```

| Mesh | Distinct points | Bands | Complete to (eV) | Least direct gap (eV) | ε₁(0) along x | Along y | Along z | Mean |
| --- | --- | --- | --- | --- | --- | --- | --- | --- |
| 3×2×2 | 8 | 352 | 17.65 | 2.238 | 4.754 | 5.271 | 5.356 | 5.127 |
| 7×2×2 | 16 | 352 | 17.55 | 2.238 | 4.741 | 5.276 | 5.351 | 5.123 |

A run is complete up to its top band's lowest level, measured from the valence top. VASP rounds the number of bands up to suit its processors, so two meshes can have unlike numbers. The finer mesh is the one used from here on. As a check, the static limit was also summed directly from the dipoles at the mesh's points, as ε = 1 + (8π e²/V) Σ w r²/ΔE, where r² is the squared dipole as a mean over x, y and z, with e² = 14.400 eV Å, V = 561.79 Å³ and w each point's weight with its spins. That gives 5.113, against 5.123 from VASP. Up to 15 eV, where both runs are complete, this sum is 4.705 on the coarser mesh and 4.700 on the finer. The table shows how this sum and the oscillator strengths build up with the transitions' energy.

| Up to (eV) | ε₁(0) so far | Electrons' worth of strength |
| --- | --- | --- |
| 3 | 1.184 | 0.56 |
| 4 | 1.426 | 1.76 |
| 5 | 1.878 | 5.55 |
| 6 | 2.331 | 11.11 |
| 7 | 2.833 | 19.80 |
| 8 | 3.294 | 30.30 |
| 9 | 3.667 | 41.27 |
| 10 | 3.960 | 51.99 |
| 12 | 4.411 | 73.93 |
| 14 | 4.635 | 89.10 |
| 16 | 4.748 | 99.36 |
| 18 | 4.820 | 107.80 |
| 20 | 4.880 | 116.68 |
| 22 | 4.938 | 127.04 |
| 24 | 4.984 | 136.97 |
| 26 | 5.027 | 147.78 |
| 28 | 5.058 | 156.88 |
| 30 | 5.068 | 160.54 |
| all | 5.113 | 183.86 |

A complete set of bands would give about the cell's 368 electrons, so 184 are missing, all in transitions above 17.55 eV. One electron's strength at the energy ΔE adds (4π e² ħ²/mV)/ΔE² = 2.45 eV²/ΔE² to the static permittivity. So the permittivity here is too low, by at most 184 × 2.45/17.55² = 1.47, and by less as far as those transitions lie higher.

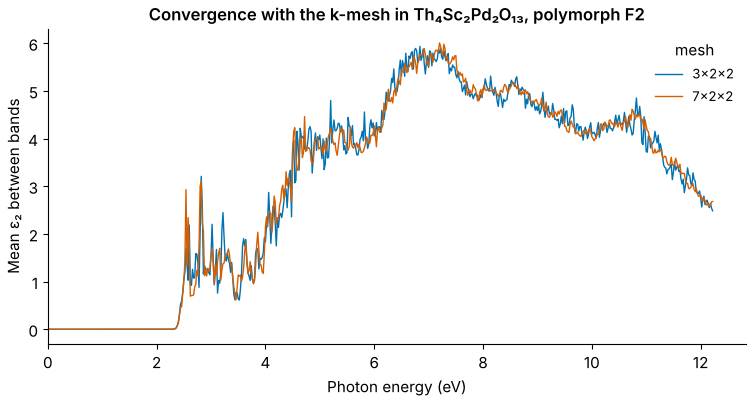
The mean ε₂ of transitions between bands on each k-mesh, as calculated, with no shift and no further smoothing.

#### The gap

The band edges were sought on the finer mesh and in a further run at the held density, at Γ and at the band edges' own points. These are VASP's levels in eV round the gap, where the edges and the least direct gap lie.

```
 k-point     2 :       0.5000    0.5000    0.5000
  band No.  band energies     occupation
    183       5.7016      2.00000
    184       5.8099      2.00000
    185       8.2364      0.00000
    186       8.4936      0.00000
 k-point     1 :       0.0000    0.5000    0.5000
  band No.  band energies     occupation
    183       5.6849      2.00000
    184       5.7861      2.00000
    185       8.0238      0.00000
    186       8.5862      0.00000
```

So r²SCAN+rVV10 has the valence top at (0.5, 0.5, 0.5) and the conduction bottom at (0, 0.5, 0.5), and its gap is 8.0238 − 5.8099 = 2.214 eV. The least direct gap is 2.238 eV, at (0, 0.5, 0.5).

A semilocal functional tends to make gaps too narrow, so the levels were calculated again in the hybrid HSE06. A gap needs fewer k-points than a spectrum does. It was run at 500 eV on a 4×2×1 mesh, with the band edges' own points added at no weight where the mesh lacks them. r²SCAN was run first with the same settings and no rVV10, to give the starting orbitals and a gap to compare with.

```
 k-point     7 :       0.5000    0.5000    0.5000
  band No.  band energies     occupation
    183       5.7205      2.00000
    184       5.8276      2.00000
    185       8.2626      0.00000
    186       8.5208      0.00000
 k-point     8 :       0.0000    0.5000    0.5000
  band No.  band energies     occupation
    183       5.7037      2.00000
    184       5.8048      2.00000
    185       8.0514      0.00000
    186       8.6114      0.00000
```

Its gap is 8.0514 − 5.8276 = 2.224 eV, and its least direct gap among these few points 2.247 eV. The hybrid then took these settings and cycles.

```
ENCUT = 500
NBANDS = 204
GGA = PE
LHFCALC = True
HFSCREEN = 0.20787
PRECFOCK = Fast
```

```
       N       E                     dE             d eps       ncg     rms          rms(c)
DAV:   1    -0.441873097651E+03   -0.44187E+03   -0.13110E+01  5156   0.177E+01    0.136E+01
DAV:   2    -0.442125006233E+03   -0.25191E+00   -0.14935E+00  6508   0.779E+00    0.116E+01
DAV:   3    -0.442110439331E+03    0.14567E-01   -0.16656E-01  6400   0.232E+00    0.986E+00
DAV:   4    -0.442084744171E+03    0.25695E-01   -0.30425E-02  5664   0.117E+00    0.726E+00
DAV:   5    -0.442069756586E+03    0.14988E-01   -0.10536E-02  4696   0.597E-01    0.554E+00
DAV:   6    -0.442062315384E+03    0.74412E-02   -0.59403E-03  2820   0.448E-01    0.412E+00
DAV:   7    -0.442058981238E+03    0.33341E-02   -0.60913E-03  3496   0.395E-01    0.302E+00
DAV:   8    -0.442057467883E+03    0.15134E-02   -0.22787E-03  2292   0.415E-01    0.225E+00
DAV:   9    -0.442056810411E+03    0.65747E-03   -0.25661E-03  2304   0.391E-01    0.168E+00
DAV:  10    -0.442056534634E+03    0.27578E-03   -0.14819E-03  2124   0.395E-01
   1 F= -.44205653E+03 E0= -.44205653E+03  d E =-.198943E-22
```

These are its levels at every point that was run.

```
 k-point     1 :       0.0000    0.0000    0.0000
  band No.  band energies     occupation
    183       4.8403      2.00000
    184       4.8915      2.00000
    185       8.7360      0.00000
    186       9.2104      0.00000
 k-point     2 :       0.2500    0.0000    0.0000
  band No.  band energies     occupation
    183       4.7811      2.00000
    184       4.9003      2.00000
    185       8.8511      0.00000
    186       9.1411      0.00000
 k-point     3 :       0.5000    0.0000    0.0000
  band No.  band energies     occupation
    183       4.8556      2.00000
    184       4.9261      2.00000
    185       8.8791      0.00000
    186       9.1567      0.00000
 k-point     4 :       0.0000    0.5000    0.0000
  band No.  band energies     occupation
    183       4.8282      2.00000
    184       4.9210      2.00000
    185       8.7408      0.00000
    186       9.0525      0.00000
 k-point     5 :       0.2500    0.5000    0.0000
  band No.  band energies     occupation
    183       4.8152      2.00000
    184       4.9017      2.00000
    185       8.8112      0.00000
    186       9.2202      0.00000
 k-point     6 :       0.5000    0.5000    0.0000
  band No.  band energies     occupation
    183       4.8512      2.00000
    184       4.9580      2.00000
    185       8.8767      0.00000
    186       9.1766      0.00000
 k-point     7 :       0.5000    0.5000    0.5000
  band No.  band energies     occupation
    183       4.8592      2.00000
    184       4.9585      2.00000
    185       8.8658      0.00000
    186       9.1627      0.00000
 k-point     8 :       0.0000    0.5000    0.5000
  band No.  band energies     occupation
    183       4.8258      2.00000
    184       4.9435      2.00000
    185       8.6576      0.00000
    186       9.2652      0.00000
```

The valence top lies at (0.5, 0.5, 0.5) and the conduction bottom at (0, 0.5, 0.5), so the gap is 8.6576 − 4.9585 = 3.699 eV. Among these points the least direct gap is 3.714 eV, at (0, 0.5, 0.5). At the same settings the hybrid thus changes the gap by +1.475 eV. Those settings, with no rVV10, a lower cutoff and fewer points, take the gap from r²SCAN+rVV10's 2.214 to 2.224 eV, which no error bar here covers. Against the gap of the spectrum's own bands, HSE06's lies 3.6991 − 2.2139 = 1.4852 eV higher. Moving all their empty levels up by that puts their least direct gap at 2.238 + 1.485 = 3.72 eV.

For an error bar both were run again on a 3×1×1 mesh. First r²SCAN, then HSE06:

```
 k-point     3 :       0.5000    0.5000    0.5000
  band No.  band energies     occupation
    183       5.7181      2.00000
    184       5.8272      2.00000
    185       8.2625      0.00000
    186       8.5196      0.00000
 k-point     4 :       0.0000    0.5000    0.5000
  band No.  band energies     occupation
    183       5.7017      2.00000
    184       5.8039      2.00000
    185       8.0507      0.00000
    186       8.6105      0.00000
```

```
 k-point     3 :       0.5000    0.5000    0.5000
  band No.  band energies     occupation
    183       4.8589      2.00000
    184       4.9594      2.00000
    185       8.8633      0.00000
    186       9.1605      0.00000
 k-point     4 :       0.0000    0.5000    0.5000
  band No.  band energies     occupation
    183       4.8243      2.00000
    184       4.9424      2.00000
    185       8.6561      0.00000
    186       9.2636      0.00000
```

Here the gaps are 8.0507 − 5.8272 = 2.224 eV and 8.6561 − 4.9594 = 3.697 eV, so the hybrid's change is +1.473 eV. HSE06's gaps on the two meshes differ by |3.6991 − 3.6967| = 0.0024 eV.

Heavy atoms' orbitals make up part of the band edges, so r²SCAN was also run with spinors and spin–orbit coupling, self-consistently on a 3×1×1 mesh with the band edges' own points added. Without the coupling it gave edges that are already printed above. These are the edges with it, where each level holds one electron.

```
 k-point     3 :       0.5000    0.5000    0.5000
  band No.  band energies     occupation
    365       5.7571      1.00000
    366       5.7571      1.00000
    367       5.8589      1.00000
    368       5.8589      1.00000
    369       8.2658      0.00000
    370       8.2658      0.00000
    371       8.5223      0.00000
    372       8.5223      0.00000
 k-point     4 :       0.0000    0.5000    0.5000
  band No.  band energies     occupation
    365       5.7463      1.00000
    366       5.7464      1.00000
    367       5.8386      1.00000
    368       5.8386      1.00000
    369       8.0545      0.00000
    370       8.0545      0.00000
    371       8.6138      0.00000
    372       8.6138      0.00000
```

The gap goes from 8.0507 − 5.8272 = 2.224 eV to 8.0545 − 5.8589 = 2.196 eV, a change of -0.028 eV. Added to HSE06's gap, that gives 3.67 eV. The spectrum below leaves the coupling out.

#### Which transitions are allowed

A transition's oscillator strength along an axis is f = ΔE |r|² / (ħ²/2m), with r the dipole between its two states, read from VASP's file WAVEDER. It is added up over degenerate levels, for one spin. ħ²/2m is 3.810 eV Å². Here and below, physical constants are CODATA's. V1 is the highest filled band and C1 the lowest empty one. Here a transition counts as allowed if f reaches 0.05 along some axis, as forbidden if it stays under 0.001, and as weak in between. These are the lowest at the points of the further run, among those from at most the 11 highest filled bands to at most the 7 lowest empty ones, with r²SCAN+rVV10's own energies.

At (0, 0.5, 0.5):

| ΔE (eV) | From | To | r² along x, y, z (Å²) | f along x | f along y | f along z | Kind |
| --- | --- | --- | --- | --- | --- | --- | --- |
| 2.238 | V1 (Pd d 53% and O p 40%) | C1 (Pd d 61% and O p 27%) | 0.0000, 0.0000, 0.0000 | 0.0000 | 0.0000 | 0.0000 | forbidden |
| 2.339 | V2 (Pd d 52% and O p 42%) | C1 (Pd d 61% and O p 27%) | 0.0000, 0.0000, 0.0000 | 0.0000 | 0.0000 | 0.0000 | forbidden |
| 2.410 | V3 (Pd d 55% and O p 39%) | C1 (Pd d 61% and O p 27%) | 0.0000, 0.0000, 0.0000 | 0.0000 | 0.0000 | 0.0000 | forbidden |
| 2.457 | V4 (Pd d 56% and O p 39%) | C1 (Pd d 61% and O p 27%) | 0.0158, 0.3718, 0.1516 | 0.0102 | 0.2398 | 0.0978 | allowed |
| 2.495 | V5 (Pd d 56% and O p 35%) | C1 (Pd d 61% and O p 27%) | 0.0000, 0.0000, 0.0000 | 0.0000 | 0.0000 | 0.0000 | forbidden |
| 2.555 | V6 (Pd d 58% and O p 34%) | C1 (Pd d 61% and O p 27%) | 0.0000, 0.0000, 0.0000 | 0.0000 | 0.0000 | 0.0000 | forbidden |
| 2.574 | V7 (Pd d 56% and O p 37%) | C1 (Pd d 61% and O p 27%) | 0.0065, 0.0154, 0.0084 | 0.0044 | 0.0104 | 0.0056 | weak |
| 2.589 | V8 (Pd d 53% and O p 39%) | C1 (Pd d 61% and O p 27%) | 0.0000, 0.0000, 0.0000 | 0.0000 | 0.0000 | 0.0000 | forbidden |
| 2.794 | V9 (Pd d 52% and O p 41%) | C1 (Pd d 61% and O p 27%) | 0.0003, 0.0276, 0.0017 | 0.0002 | 0.0203 | 0.0013 | weak |
| 2.800 | V1 (Pd d 53% and O p 40%) | C2 (Pd d 56% and O p 32%) | 0.0239, 0.2575, 0.1652 | 0.0176 | 0.1893 | 0.1214 | allowed |
| 2.811 | V10 (Pd d 55% and O p 39%) | C1 (Pd d 61% and O p 27%) | 0.0000, 0.0000, 0.0000 | 0.0000 | 0.0000 | 0.0000 | forbidden |
| 2.816 | V1 (Pd d 53% and O p 40%) | C3 (Pd d 55% and O p 32%) | 0.0000, 0.0000, 0.0000 | 0.0000 | 0.0000 | 0.0000 | forbidden |

At (0.5, 0.5, 0.5):

| ΔE (eV) | From | To | r² along x, y, z (Å²) | f along x | f along y | f along z | Kind |
| --- | --- | --- | --- | --- | --- | --- | --- |
| 2.426 | V1 (Pd d 54% and O p 39%) | C1 (Pd d 58% and O p 31%) | 0.0000, 0.0000, 0.0000 | 0.0000 | 0.0000 | 0.0000 | forbidden |
| 2.535 | V2 (Pd d 57% and O p 39%) | C1 (Pd d 58% and O p 31%) | 0.0042, 0.2637, 0.1415 | 0.0028 | 0.1755 | 0.0941 | allowed |
| 2.575 | V3 (Pd d 60% and O p 34%) | C1 (Pd d 58% and O p 31%) | 0.0200, 0.0504, 0.0011 | 0.0135 | 0.0340 | 0.0008 | weak |
| 2.684 | V1 (Pd d 54% and O p 39%) | C2 (Pd d 55% and O p 30%) | 0.0011, 0.0105, 0.0020 | 0.0007 | 0.0074 | 0.0014 | weak |
| 2.715 | V4 (Pd d 64% and O p 31%) | C1 (Pd d 58% and O p 31%) | 0.0075, 0.0035, 0.0024 | 0.0053 | 0.0025 | 0.0017 | weak |
| 2.723 | V5 (Pd d 70% and O p 23%) | C1 (Pd d 58% and O p 31%) | 0.0000, 0.0000, 0.0000 | 0.0000 | 0.0000 | 0.0000 | forbidden |
| 2.735 | V6 (Pd d 60% and O p 35%) | C1 (Pd d 58% and O p 31%) | 0.0451, 0.0425, 0.0076 | 0.0324 | 0.0305 | 0.0054 | weak |
| 2.751 | V7 (Pd d 62% and O p 32%) | C1 (Pd d 58% and O p 31%) | 0.0000, 0.0000, 0.0000 | 0.0000 | 0.0000 | 0.0000 | forbidden |
| 2.792 | V2 (Pd d 57% and O p 39%) | C2 (Pd d 55% and O p 30%) | 0.0000, 0.0000, 0.0000 | 0.0000 | 0.0000 | 0.0000 | forbidden |
| 2.808 | V1 (Pd d 54% and O p 39%) | C3 (Pd d 54% and O p 31%) | 0.0368, 0.0400, 0.0498 | 0.0272 | 0.0295 | 0.0367 | weak |
| 2.823 | V8 (Pd d 59% and O p 34%) | C1 (Pd d 58% and O p 31%) | 0.0062, 0.1175, 0.0164 | 0.0046 | 0.0871 | 0.0121 | allowed |
| 2.832 | V3 (Pd d 60% and O p 34%) | C2 (Pd d 55% and O p 30%) | 0.0000, 0.0000, 0.0000 | 0.0000 | 0.0000 | 0.0000 | forbidden |

At Γ:

| ΔE (eV) | From | To | r² along x, y, z (Å²) | f along x | f along y | f along z | Kind |
| --- | --- | --- | --- | --- | --- | --- | --- |
| 2.346 | V1 (Pd d 54% and O p 39%) | C1 (Pd d 61% and O p 28%) | 0.0000, 0.0000, 0.0000 | 0.0000 | 0.0000 | 0.0000 | forbidden |
| 2.421 | V2 (Pd d 51% and O p 42%) | C1 (Pd d 61% and O p 28%) | 0.0000, 0.0000, 0.0000 | 0.0000 | 0.0000 | 0.0000 | forbidden |
| 2.450 | V3 (Pd d 53% and O p 41%) | C1 (Pd d 61% and O p 28%) | 0.0214, 0.2646, 0.1337 | 0.0137 | 0.1702 | 0.0860 | allowed |
| 2.464 | V4 (Pd d 55% and O p 38%) | C1 (Pd d 61% and O p 28%) | 0.0000, 0.0000, 0.0000 | 0.0000 | 0.0000 | 0.0000 | forbidden |
| 2.615 | V5 (Pd d 61% and O p 32%) | C1 (Pd d 61% and O p 28%) | 0.0000, 0.0000, 0.0000 | 0.0000 | 0.0000 | 0.0000 | forbidden |
| 2.628 | V6 (Pd d 57% and O p 36%) | C1 (Pd d 61% and O p 28%) | 0.0041, 0.0260, 0.0049 | 0.0028 | 0.0179 | 0.0034 | weak |
| 2.637 | V7 (Pd d 56% and O p 35%) | C1 (Pd d 61% and O p 28%) | 0.0000, 0.0000, 0.0000 | 0.0000 | 0.0000 | 0.0000 | forbidden |
| 2.679 | V8 (Pd d 54% and O p 39%) | C1 (Pd d 61% and O p 28%) | 0.0000, 0.0000, 0.0000 | 0.0000 | 0.0000 | 0.0000 | forbidden |
| 2.778 | V1 (Pd d 54% and O p 39%) | C2 (Pd d 56% and O p 32%) | 0.0325, 0.2503, 0.1844 | 0.0237 | 0.1826 | 0.1345 | allowed |
| 2.821 | V9 (Pd d 50% and O p 44%) | C1 (Pd d 61% and O p 28%) | 0.0000, 0.0708, 0.0118 | 0.0000 | 0.0524 | 0.0087 | allowed |
| 2.853 | V2 (Pd d 51% and O p 42%) | C2 (Pd d 56% and O p 32%) | 0.0007, 0.0741, 0.0445 | 0.0005 | 0.0555 | 0.0333 | allowed |
| 2.874 | V1 (Pd d 54% and O p 39%) | C3 (Pd d 55% and O p 32%) | 0.0000, 0.0000, 0.0000 | 0.0000 | 0.0000 | 0.0000 | forbidden |

The lowest transition, at (0, 0.5, 0.5), goes from Pd d 53% and O p 40% to Pd d 61% and O p 27%. It is forbidden. The lowest allowed one at the points listed lies 0.212 eV higher, at Γ.

#### The spectrum

These are rows of VASP's imaginary part, every 0.1 eV and then every 0.5, on the 7×2×2 mesh, from just under the gap, before any shift.

```
  frequency dependent IMAGINARY DIELECTRIC FUNCTION (independent particle, no local field effects) density-density
     E(ev)      X         Y         Z        XY        YZ        ZX
    2.000000    0.000000    0.000000    0.000000    0.000000    0.000000    0.000000
    2.100000    0.000000    0.000000    0.000000    0.000000    0.000000    0.000000
    2.200000    0.000000    0.000000    0.000000    0.000000    0.000000    0.000000
    2.300000    0.004182    0.001479    0.001480   -0.002048   -0.001049    0.001971
    2.400000    0.060656    0.184578    0.140103   -0.072005   -0.155181    0.065125
    2.500000    0.230928    1.948429    0.916949    0.306325   -1.262207   -0.120556
    2.600000    0.329746    3.918998    1.024894    0.569996   -1.884659   -0.223874
    2.700000    0.532795    1.470141    0.956926    0.216206   -1.067723   -0.164572
    2.800000    1.793602    4.885274    3.085050   -0.331751   -3.759277    0.170618
    2.900000    0.811191    2.105606    1.199520    0.238050   -1.332265   -0.138073
    3.000000    0.462389    3.152698    1.241198   -0.179991   -1.790131    0.070890
    3.100000    0.528316    1.879224    1.020483   -0.149731   -1.121477    0.174877
    3.200000    0.922091    1.933343    0.917089   -0.291748   -1.037848    0.198431
    3.300000    0.826248    2.433997    1.526064   -0.044191   -1.703835    0.132779
    3.400000    0.735129    1.420138    1.013894   -0.069504   -0.858767   -0.136074
    3.500000    0.268536    1.993034    1.184425   -0.141246   -1.101402    0.001937
    3.600000    0.356141    2.006726    1.491108   -0.098068   -1.423049    0.122854
    3.700000    0.324527    1.617712    1.450076   -0.036775   -1.107491    0.053987
    3.800000    0.217695    1.628954    1.187376   -0.007415   -0.839477    0.076090
    3.900000    0.709297    1.950281    1.481743   -0.024476   -0.625854    0.252317
    4.000000    1.640714    2.379636    2.290681    0.675918   -0.196763    0.430988
    4.100000    1.424710    2.837985    3.136704    0.129874   -0.209744    0.106447
    4.200000    1.664136    1.797958    2.451744   -0.167505   -0.549566    0.234549
    4.300000    3.104613    2.562770    3.478151   -0.123699   -0.350619   -0.261779
    4.400000    3.241752    2.834914    2.781386   -0.183897   -0.810319   -0.092410
    4.500000    3.147001    4.117581    3.988621   -0.224461    0.667301   -1.042421
    4.600000    3.105040    3.072724    3.613779    0.143734    0.339646   -0.170400
    4.700000    3.164112    3.363718    3.883387   -0.156880    0.215379    0.201290
    4.800000    3.142371    4.041950    4.350014    0.137401    1.157401    0.535734
    4.900000    3.650376    3.458190    5.248989    0.000065    0.762320    0.322891
    5.000000    2.973413    3.325141    5.312152    0.086482    1.064165    0.612044
    5.100000    2.979493    3.430125    4.933930    0.171674    0.761769    0.113018
    5.200000    3.274715    3.804717    5.596791    0.347107    0.650739   -0.058134
    5.300000    3.188121    3.029747    4.928566   -0.079633    0.611608   -0.180708
    5.400000    3.609894    3.394601    5.607172   -0.454794    0.330406   -0.055743
    5.500000    3.256676    2.973855    5.272828   -0.100958    0.268583   -0.313289
    5.600000    3.219393    3.219420    5.192216   -0.067955    0.243111   -0.100712
    5.700000    3.072342    3.006401    5.139959    0.018360    0.222608    0.095005
    5.800000    2.952695    3.384302    4.998345   -0.034998    0.228966   -0.027366
    5.900000    3.368726    3.511680    4.833878   -0.040321    0.064440   -0.101416
    6.000000    3.452406    3.820469    5.595026    0.104425    0.176239    0.211608
    6.100000    3.479142    3.903061    5.090315    0.023557   -0.152484    0.054976
    6.200000    3.949658    4.352906    5.235231    0.091973   -0.136502   -0.083820
    6.300000    4.354849    4.622885    5.307457   -0.091890    0.138816    0.106573
    6.400000    4.506759    4.726722    5.222530   -0.243371   -0.012644    0.177700
    6.500000    4.986281    5.475349    6.113893    0.235217    0.139896   -0.099129
    6.600000    4.870692    5.160831    6.166429    0.103723   -0.140259   -0.089740
    6.700000    5.382782    5.195510    5.589967    0.146691   -0.178092   -0.397840
    6.800000    5.307836    5.512893    5.941921   -0.151863   -0.118593   -0.153478
    6.900000    5.843166    5.398702    5.847568    0.009592   -0.113939   -0.288045
    7.000000    5.474514    5.125171    5.713941   -0.121345   -0.194302   -0.256189
    7.100000    5.800804    5.748058    5.779978    0.038382   -0.241207   -0.164722
    7.200000    6.074301    6.132237    6.029954    0.251566   -0.032240    0.075881
    7.300000    5.575306    6.041907    5.969862    0.147877    0.053696    0.211931
    7.400000    5.567508    5.573235    5.577937    0.034907    0.143227    0.132636
    7.500000    5.782327    5.937223    5.843720    0.009287    0.255330    0.019460
    7.600000    5.156763    5.354500    5.267496    0.148756    0.273060   -0.004424
    7.700000    4.897212    5.096549    4.932718    0.051963    0.326389    0.011104
    7.800000    4.937161    5.094490    4.910607   -0.126178    0.147329    0.027272
    7.900000    5.012426    4.942171    4.659955   -0.223752    0.216654    0.130636
    8.000000    5.185784    4.790031    5.191686    0.023972    0.031054    0.023263
    8.100000    4.932098    5.013198    5.302360    0.046034    0.203568   -0.211754
    8.200000    4.735347    5.134662    5.173887   -0.014672    0.257704    0.153777
    8.300000    4.898936    4.679297    5.080657   -0.010026    0.180554    0.111130
    8.400000    4.967788    4.868850    5.517939   -0.110480    0.164157    0.091093
    8.500000    4.974941    5.045132    5.074797   -0.137488    0.032056    0.029514
    8.600000    5.259410    5.051363    5.045123    0.066132    0.064152    0.174460
    8.700000    5.060752    4.691724    4.854310    0.059384    0.033617    0.107553
    8.800000    4.845981    4.773124    5.100667   -0.055510    0.240356    0.019766
    8.900000    4.862689    4.601068    4.625726   -0.019214    0.138709   -0.038900
    9.000000    4.756297    4.612339    4.754272   -0.028753    0.390446   -0.083037
    9.100000    4.916924    4.496823    4.530346   -0.107525    0.179195    0.010585
    9.200000    4.604019    4.247048    4.426437   -0.049368    0.185688    0.010641
    9.300000    4.525131    4.498210    4.335981    0.121927    0.015521    0.137300
    9.400000    4.654826    4.452460    4.345454    0.221166   -0.059220   -0.161891
    9.500000    4.272286    4.332789    4.098391    0.145133   -0.163773   -0.010956
    9.600000    4.367940    4.413300    4.004129    0.013044   -0.020018    0.004305
    9.700000    4.163514    4.263461    3.950802   -0.110893   -0.111378   -0.057026
    9.800000    4.103119    4.142716    3.819839    0.036447   -0.062458   -0.139454
    9.900000    4.334473    4.107861    4.024720   -0.038465   -0.215318    0.134197
   10.000000    4.122485    4.096060    3.772340   -0.101057   -0.077542   -0.047935
   10.100000    4.045446    4.411167    3.843896    0.032819   -0.215536    0.034624
   10.200000    4.146021    4.609751    3.679733    0.011893   -0.193842    0.063873
   10.300000    4.153061    4.902822    3.681835    0.074263   -0.276768    0.147908
   10.400000    4.331091    4.704398    3.750763   -0.058109   -0.334733    0.144971
   10.500000    4.193270    4.875522    4.086131   -0.147969   -0.406029    0.176696
   10.600000    4.234479    4.892714    3.867681    0.020117   -0.135728    0.234062
   10.700000    4.482964    4.898717    4.158542   -0.021446   -0.382110    0.159711
   10.800000    4.351271    4.871941    3.856202   -0.238257   -0.118343   -0.021483
   10.900000    4.852037    4.363307    4.077470   -0.179665   -0.420675    0.347487
   11.000000    4.320957    4.338950    4.038861   -0.015501   -0.207627   -0.037923
   11.100000    3.952259    3.903585    3.726329    0.022085   -0.100321   -0.166202
   11.200000    3.885442    3.626537    3.603809   -0.030294    0.078402   -0.114316
   11.300000    3.856578    3.453803    3.488086   -0.046342    0.084117   -0.085557
   11.400000    3.634372    3.500431    3.304747   -0.066097    0.196281    0.052649
   11.500000    3.463521    3.459800    3.368433    0.053958    0.270158   -0.218071
   11.600000    3.144314    3.510540    3.444937   -0.103952    0.271317    0.023691
   11.700000    3.556981    3.204131    3.247702    0.080878    0.220997   -0.006034
   11.800000    2.725742    3.133406    3.058480   -0.048731    0.343944    0.087770
   11.900000    2.925365    2.812448    2.982314   -0.132727    0.215029   -0.225637
   12.000000    2.990110    2.702137    2.791778    0.200040    0.097926   -0.182385
   12.100000    2.562854    2.682525    2.557698    0.032739    0.078699   -0.179963
   12.200000    2.586582    2.750931    2.723067   -0.107075    0.110453   -0.010525
   12.500000    2.585661    2.369495    2.445396    0.013144   -0.002953   -0.011594
   13.000000    2.562512    1.883189    2.216269    0.015714   -0.076343    0.140823
   13.500000    2.053340    1.787716    2.208394   -0.027431   -0.157777    0.144478
   14.000000    1.878228    1.575311    1.636399    0.034654   -0.107239   -0.006779
   14.500000    1.736831    1.342509    1.421038    0.022890   -0.012790   -0.018890
   15.000000    1.401478    1.205527    1.193021    0.001917   -0.020309   -0.072101
   15.500000    1.165257    1.313448    1.054702    0.022083   -0.155958   -0.051230
   16.000000    1.117632    1.036629    0.976420   -0.033909   -0.060138   -0.013023
   16.500000    0.959409    1.077723    1.078929   -0.000346   -0.033125    0.030264
   17.000000    0.904423    0.886497    0.973585    0.005302    0.013197    0.049106
   17.500000    0.898861    0.985345    0.944909    0.003197   -0.003976   -0.012709
```

Every transition under 30 eV was moved up by the 1.485 eV that brings the gap to HSE06's, with its dipole kept, and ε₁ was found again. That takes the mean static permittivity from 5.12 to 4.40, with principal values from 4.13 to 4.77.

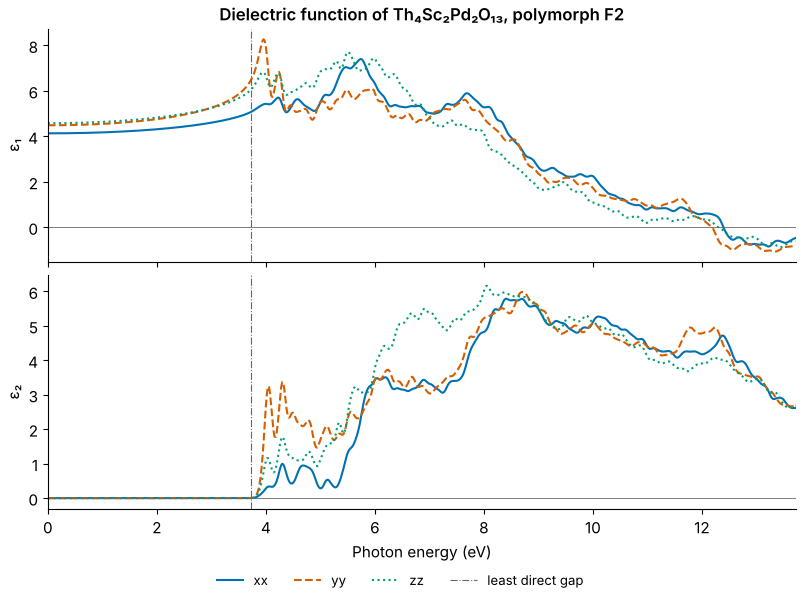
The real (top) and imaginary (bottom) diagonal parts of the dielectric tensor from independent transitions in r²SCAN+rVV10, moved up by 1.49 eV to HSE06's gap, smoothed by 0.05 eV.

The table gives the tensor that results, in the axes above, each value as a mean over 0.02 eV. The complex index is n + ik = √ε, the absorption coefficient is α = 4πk/λ, and the reflectance face on is |(√ε − 1)/(√ε + 1)|². In the table n, k and α are those of the mean of the tensor's diagonal, and R is the mean over its three principal polarisations.

| Energy (eV) | ε₁ xx | ε₁ yy | ε₁ zz | ε₁ xy | ε₁ xz | ε₁ yz | ε₂ xx | ε₂ yy | ε₂ zz | ε₂ xy | ε₂ xz | ε₂ yz | n | k | α (1/µm) | R (%) |
| --- | --- | --- | --- | --- | --- | --- | --- | --- | --- | --- | --- | --- | --- | --- | --- | --- |
| 0.0 | 4.13 | 4.49 | 4.58 | 0.00 | 0.02 | -0.23 | 0.00 | 0.00 | 0.00 | 0.00 | 0.00 | 0.00 | 2.098 | 0.000 | 0.00 | 12.5 |
| 0.5 | 4.14 | 4.50 | 4.59 | 0.00 | 0.02 | -0.24 | 0.00 | 0.00 | 0.00 | 0.00 | 0.00 | 0.00 | 2.101 | 0.000 | 0.00 | 12.6 |
| 1.0 | 4.17 | 4.55 | 4.64 | 0.00 | 0.02 | -0.25 | 0.00 | 0.00 | 0.00 | 0.00 | 0.00 | 0.00 | 2.110 | 0.000 | 0.00 | 12.7 |
| 1.5 | 4.23 | 4.63 | 4.71 | 0.00 | 0.02 | -0.27 | 0.00 | 0.00 | 0.00 | 0.00 | 0.00 | 0.00 | 2.127 | 0.000 | 0.00 | 13.0 |
| 2.0 | 4.31 | 4.76 | 4.83 | 0.00 | 0.03 | -0.30 | 0.00 | 0.00 | 0.00 | 0.00 | 0.00 | 0.00 | 2.152 | 0.000 | 0.00 | 13.3 |
| 2.5 | 4.43 | 4.95 | 4.99 | 0.00 | 0.03 | -0.36 | 0.00 | 0.00 | 0.00 | 0.00 | 0.00 | 0.00 | 2.189 | 0.000 | 0.00 | 13.9 |
| 2.8 | 4.53 | 5.12 | 5.13 | 0.00 | 0.03 | -0.41 | 0.00 | 0.00 | 0.00 | 0.00 | 0.00 | 0.00 | 2.219 | 0.000 | 0.00 | 14.3 |
| 2.9 | 4.56 | 5.18 | 5.19 | 0.00 | 0.03 | -0.43 | 0.00 | 0.00 | 0.00 | 0.00 | 0.00 | 0.00 | 2.231 | 0.000 | 0.00 | 14.5 |
| 3.0 | 4.60 | 5.26 | 5.25 | 0.00 | 0.03 | -0.46 | 0.00 | 0.00 | 0.00 | 0.00 | 0.00 | 0.00 | 2.244 | 0.000 | 0.00 | 14.7 |
| 3.1 | 4.64 | 5.34 | 5.31 | 0.01 | 0.03 | -0.49 | 0.00 | 0.00 | 0.00 | 0.00 | 0.00 | 0.00 | 2.258 | 0.000 | 0.00 | 14.9 |
| 3.2 | 4.69 | 5.44 | 5.39 | 0.01 | 0.04 | -0.53 | 0.00 | 0.00 | 0.00 | 0.00 | 0.00 | 0.00 | 2.274 | 0.000 | 0.00 | 15.1 |
| 3.3 | 4.74 | 5.55 | 5.47 | 0.01 | 0.04 | -0.58 | 0.00 | 0.00 | 0.00 | 0.00 | 0.00 | 0.00 | 2.292 | 0.000 | 0.00 | 15.3 |
| 3.4 | 4.80 | 5.69 | 5.56 | 0.01 | 0.04 | -0.64 | 0.00 | 0.00 | 0.00 | 0.00 | 0.00 | 0.00 | 2.313 | 0.000 | 0.00 | 15.6 |
| 3.5 | 4.87 | 5.85 | 5.67 | 0.01 | 0.04 | -0.71 | 0.00 | 0.00 | 0.00 | 0.00 | 0.00 | 0.00 | 2.337 | 0.000 | 0.00 | 16.0 |
| 3.6 | 4.94 | 6.06 | 5.81 | 0.01 | 0.05 | -0.81 | 0.00 | 0.00 | 0.00 | 0.00 | 0.00 | 0.00 | 2.367 | 0.000 | 0.00 | 16.4 |
| 3.7 | 5.04 | 6.35 | 5.98 | 0.01 | 0.05 | -0.96 | 0.00 | 0.00 | 0.00 | 0.00 | 0.00 | 0.00 | 2.406 | 0.000 | 0.00 | 16.9 |
| 3.8 | 5.17 | 6.82 | 6.25 | 0.01 | 0.07 | -1.23 | 0.01 | 0.00 | 0.00 | 0.00 | 0.00 | 0.00 | 2.466 | 0.001 | 0.03 | 17.6 |
| 3.9 | 5.36 | 7.87 | 6.79 | 0.04 | 0.08 | -1.87 | 0.10 | 0.37 | 0.27 | -0.13 | 0.11 | -0.31 | 2.584 | 0.048 | 1.88 | 19.1 |
| 4.0 | 5.52 | 9.34 | 7.18 | 0.06 | 0.11 | -2.52 | 0.28 | 2.52 | 1.11 | 0.29 | -0.08 | -1.58 | 2.721 | 0.240 | 9.73 | 20.9 |
| 4.1 | 5.32 | 4.36 | 5.84 | -0.45 | 0.17 | 0.01 | 0.23 | 2.05 | 0.62 | 0.24 | -0.11 | -1.07 | 2.285 | 0.212 | 8.82 | 16.3 |
| 4.2 | 5.62 | 6.87 | 6.84 | -0.32 | 0.20 | -1.36 | 0.42 | 1.49 | 0.88 | 0.17 | -0.10 | -1.08 | 2.545 | 0.183 | 7.77 | 19.1 |
| 4.3 | 5.30 | 6.12 | 6.11 | -0.35 | 0.19 | -0.42 | 1.52 | 5.08 | 2.62 | -0.51 | 0.27 | -3.49 | 2.494 | 0.616 | 26.85 | 21.6 |
| 4.4 | 4.98 | 5.28 | 5.94 | 0.09 | -0.05 | 0.09 | 0.53 | 1.76 | 1.16 | 0.11 | -0.16 | -1.29 | 2.337 | 0.247 | 11.00 | 17.0 |
| 4.5 | 5.43 | 5.18 | 5.99 | -0.13 | 0.18 | 0.28 | 0.40 | 3.25 | 1.32 | -0.19 | 0.02 | -1.77 | 2.378 | 0.349 | 15.91 | 18.8 |
| 4.6 | 5.80 | 5.36 | 6.22 | 0.14 | 0.07 | 0.07 | 0.67 | 2.32 | 1.07 | 0.08 | 0.10 | -1.27 | 2.423 | 0.279 | 13.02 | 18.4 |
| 4.7 | 5.40 | 5.34 | 6.42 | 0.00 | 0.02 | 0.03 | 0.95 | 2.04 | 1.04 | -0.24 | 0.19 | -1.17 | 2.408 | 0.279 | 13.29 | 18.0 |
| 4.8 | 5.24 | 4.98 | 6.20 | 0.05 | -0.17 | 0.46 | 0.85 | 2.58 | 1.57 | -0.01 | 0.05 | -1.79 | 2.365 | 0.352 | 17.10 | 18.4 |
| 4.9 | 4.93 | 4.66 | 6.09 | 0.09 | 0.01 | 0.82 | 0.58 | 1.32 | 0.90 | -0.05 | -0.08 | -0.80 | 2.295 | 0.204 | 10.12 | 16.0 |
| 5.0 | 5.46 | 5.53 | 6.92 | 0.00 | 0.10 | 0.11 | 0.22 | 1.92 | 1.22 | -0.16 | 0.02 | -1.19 | 2.454 | 0.228 | 11.58 | 18.5 |
| 5.1 | 6.06 | 5.80 | 7.04 | 0.07 | -0.06 | 0.51 | 0.75 | 2.25 | 1.64 | -0.22 | -0.01 | -1.43 | 2.529 | 0.306 | 15.81 | 20.0 |
| 5.2 | 5.88 | 5.17 | 6.98 | 0.21 | 0.12 | 0.86 | 0.43 | 1.87 | 1.81 | 0.01 | 0.05 | -1.29 | 2.467 | 0.278 | 14.63 | 19.0 |
| 5.3 | 6.36 | 5.85 | 8.06 | 0.15 | 0.19 | 0.45 | 0.23 | 1.73 | 1.77 | -0.02 | 0.10 | -1.14 | 2.610 | 0.238 | 12.80 | 20.5 |
| 5.4 | 6.89 | 5.43 | 6.69 | 0.13 | 0.07 | 1.53 | 0.81 | 1.71 | 1.54 | -0.14 | 0.25 | -0.60 | 2.532 | 0.267 | 14.61 | 19.5 |
| 5.5 | 6.92 | 6.15 | 7.98 | 0.11 | -0.19 | 1.14 | 1.62 | 2.55 | 2.73 | 0.45 | 0.27 | -0.23 | 2.683 | 0.429 | 23.89 | 22.0 |
| 5.6 | 6.98 | 5.39 | 7.40 | -0.10 | -0.08 | 0.47 | 1.33 | 2.24 | 2.85 | 0.21 | 0.09 | -0.49 | 2.600 | 0.411 | 23.34 | 20.9 |
| 5.7 | 7.16 | 5.84 | 6.79 | 0.09 | -0.30 | 1.08 | 1.86 | 2.30 | 2.76 | -0.07 | 0.33 | -0.53 | 2.607 | 0.442 | 25.54 | 21.2 |
| 5.8 | 7.09 | 5.95 | 6.95 | 0.05 | -0.36 | 1.06 | 3.13 | 2.67 | 3.20 | 0.02 | -0.34 | -0.59 | 2.643 | 0.568 | 33.36 | 22.3 |
| 5.9 | 6.62 | 5.84 | 7.22 | 0.11 | -0.47 | 1.66 | 3.38 | 2.80 | 3.20 | -0.21 | -0.24 | -0.62 | 2.629 | 0.595 | 35.58 | 22.5 |
| 6.0 | 6.77 | 6.12 | 7.76 | -0.01 | 0.21 | 1.75 | 3.69 | 4.13 | 4.30 | -0.31 | -1.11 | 0.58 | 2.726 | 0.741 | 45.05 | 24.3 |
| 6.1 | 6.09 | 5.70 | 7.46 | 0.15 | 0.86 | 1.59 | 3.30 | 3.22 | 4.07 | 0.13 | 0.03 | 0.37 | 2.621 | 0.673 | 41.63 | 22.5 |
| 6.2 | 5.74 | 5.47 | 6.65 | 0.24 | 0.44 | 1.94 | 3.84 | 3.94 | 5.02 | 0.44 | 0.72 | 1.09 | 2.577 | 0.828 | 52.02 | 23.0 |
| 6.3 | 5.22 | 4.62 | 6.65 | -0.24 | -0.07 | 0.91 | 3.08 | 3.82 | 4.43 | 0.06 | 0.42 | 1.31 | 2.467 | 0.765 | 48.86 | 21.4 |
| 6.4 | 5.35 | 5.15 | 6.76 | -0.05 | -0.20 | 0.65 | 3.26 | 3.47 | 5.18 | 0.00 | 0.32 | 0.85 | 2.524 | 0.786 | 50.97 | 22.3 |
| 6.5 | 5.43 | 4.70 | 6.08 | 0.09 | -0.31 | 0.22 | 3.12 | 3.35 | 4.96 | 0.13 | 0.51 | 1.23 | 2.452 | 0.777 | 51.20 | 21.6 |
| 6.6 | 5.27 | 4.99 | 6.06 | 0.08 | -0.56 | -0.01 | 2.89 | 3.27 | 5.07 | 0.38 | 0.13 | 0.71 | 2.454 | 0.763 | 51.02 | 21.5 |
| 6.7 | 5.25 | 4.56 | 5.43 | -0.46 | -0.27 | -0.09 | 3.25 | 3.76 | 5.38 | 0.25 | -0.08 | 0.59 | 2.412 | 0.857 | 58.17 | 22.1 |
| 6.8 | 5.34 | 4.73 | 5.43 | -0.51 | -0.07 | -0.18 | 3.19 | 3.00 | 4.82 | -0.13 | -0.16 | 0.59 | 2.398 | 0.765 | 52.72 | 20.9 |
| 6.9 | 5.14 | 4.52 | 5.24 | -0.06 | -0.13 | -0.15 | 3.57 | 3.23 | 5.54 | -0.40 | -0.09 | 0.31 | 2.389 | 0.861 | 60.23 | 21.8 |
| 7.0 | 5.09 | 4.80 | 4.84 | 0.05 | -0.03 | -0.12 | 3.26 | 2.99 | 5.05 | -0.14 | -0.12 | 0.34 | 2.356 | 0.800 | 56.77 | 20.9 |
| 7.1 | 4.96 | 5.14 | 4.44 | -0.04 | -0.01 | 0.03 | 3.08 | 3.25 | 5.09 | -0.12 | -0.13 | 0.22 | 2.346 | 0.811 | 58.37 | 21.0 |
| 7.2 | 4.99 | 5.23 | 4.39 | 0.12 | 0.04 | 0.02 | 3.14 | 3.29 | 5.16 | 0.02 | 0.15 | 0.23 | 2.354 | 0.820 | 59.87 | 21.2 |
| 7.3 | 5.55 | 5.32 | 4.46 | -0.05 | -0.12 | -0.05 | 3.06 | 3.46 | 4.83 | -0.10 | -0.03 | 0.20 | 2.395 | 0.790 | 58.48 | 21.4 |
| 7.4 | 5.37 | 5.15 | 4.85 | 0.19 | 0.04 | -0.05 | 3.29 | 3.43 | 5.00 | 0.09 | -0.05 | 0.07 | 2.405 | 0.812 | 60.90 | 21.6 |
| 7.5 | 5.35 | 5.34 | 4.14 | -0.10 | -0.06 | -0.19 | 3.39 | 3.78 | 5.25 | -0.01 | 0.19 | 0.25 | 2.387 | 0.867 | 65.91 | 22.2 |
| 7.6 | 5.63 | 5.54 | 4.53 | 0.12 | -0.24 | -0.10 | 3.44 | 3.88 | 5.11 | 0.00 | -0.05 | 0.00 | 2.440 | 0.848 | 65.35 | 22.5 |
| 7.7 | 5.96 | 5.66 | 4.28 | -0.15 | -0.05 | 0.19 | 4.01 | 4.56 | 5.24 | 0.05 | -0.09 | -0.03 | 2.481 | 0.928 | 72.41 | 23.8 |
| 7.8 | 5.70 | 4.96 | 4.35 | -0.05 | -0.13 | -0.06 | 4.50 | 4.57 | 5.45 | -0.21 | 0.13 | 0.12 | 2.446 | 0.989 | 78.21 | 24.0 |
| 7.9 | 5.60 | 5.21 | 4.33 | 0.15 | -0.11 | -0.04 | 4.80 | 4.89 | 5.54 | -0.24 | 0.10 | -0.04 | 2.471 | 1.027 | 82.23 | 24.7 |
| 8.0 | 5.22 | 4.70 | 4.34 | 0.06 | -0.23 | -0.25 | 4.86 | 5.24 | 6.13 | 0.10 | -0.11 | 0.06 | 2.445 | 1.107 | 89.72 | 25.4 |
| 8.1 | 5.42 | 4.57 | 3.41 | 0.06 | -0.36 | 0.01 | 5.09 | 5.20 | 6.09 | -0.05 | -0.24 | -0.09 | 2.400 | 1.138 | 93.39 | 25.6 |
| 8.2 | 4.98 | 4.34 | 3.47 | -0.16 | 0.01 | 0.08 | 5.66 | 5.36 | 5.95 | 0.06 | -0.23 | -0.24 | 2.382 | 1.188 | 98.71 | 26.0 |
| 8.3 | 4.82 | 4.20 | 3.29 | -0.10 | -0.20 | 0.27 | 5.41 | 5.53 | 5.96 | -0.15 | -0.24 | 0.07 | 2.353 | 1.197 | 100.67 | 25.9 |
| 8.4 | 4.26 | 3.80 | 3.01 | -0.04 | 0.12 | -0.01 | 5.91 | 5.54 | 6.13 | -0.02 | -0.29 | -0.14 | 2.304 | 1.272 | 108.26 | 26.6 |
| 8.5 | 4.09 | 3.90 | 2.90 | 0.16 | 0.07 | 0.24 | 5.73 | 5.27 | 5.99 | -0.11 | -0.35 | -0.20 | 2.275 | 1.244 | 107.19 | 26.0 |
| 8.6 | 3.66 | 3.85 | 2.78 | 0.24 | 0.26 | 0.28 | 5.74 | 5.77 | 5.91 | 0.18 | -0.20 | -0.21 | 2.255 | 1.287 | 112.20 | 26.5 |
| 8.7 | 3.44 | 3.17 | 2.36 | 0.03 | 0.31 | 0.47 | 5.94 | 6.03 | 5.90 | 0.30 | 0.03 | 0.09 | 2.197 | 1.355 | 119.50 | 27.3 |
| 8.8 | 3.04 | 2.67 | 2.10 | -0.11 | 0.27 | 0.43 | 5.47 | 5.82 | 5.90 | 0.11 | 0.22 | 0.13 | 2.109 | 1.359 | 121.18 | 26.9 |
| 8.9 | 3.01 | 2.70 | 2.13 | -0.16 | -0.08 | 0.38 | 5.59 | 5.54 | 5.70 | 0.02 | 0.04 | 0.31 | 2.098 | 1.338 | 120.65 | 26.4 |
| 9.0 | 2.54 | 2.19 | 1.54 | 0.08 | -0.07 | 0.07 | 5.47 | 5.57 | 5.51 | 0.12 | -0.12 | 0.23 | 1.999 | 1.380 | 125.89 | 26.7 |
| 9.1 | 2.40 | 2.28 | 1.60 | -0.04 | 0.13 | 0.05 | 5.23 | 5.50 | 5.31 | 0.19 | 0.04 | 0.26 | 1.979 | 1.350 | 124.54 | 26.1 |
| 9.2 | 2.56 | 1.82 | 1.72 | -0.11 | 0.10 | -0.05 | 4.93 | 4.91 | 4.97 | 0.01 | 0.00 | 0.26 | 1.920 | 1.286 | 119.89 | 24.6 |
| 9.3 | 2.73 | 1.99 | 1.85 | 0.01 | 0.18 | 0.04 | 5.25 | 5.08 | 4.94 | -0.07 | 0.04 | 0.14 | 1.966 | 1.294 | 122.00 | 25.0 |
| 9.4 | 2.44 | 2.10 | 1.97 | 0.10 | 0.01 | -0.08 | 4.98 | 4.64 | 4.76 | 0.03 | 0.07 | 0.14 | 1.928 | 1.244 | 118.47 | 23.8 |
| 9.5 | 2.22 | 2.21 | 2.05 | 0.08 | 0.02 | 0.06 | 5.11 | 4.89 | 5.28 | 0.13 | 0.04 | 0.00 | 1.961 | 1.299 | 125.08 | 25.0 |
| 9.6 | 2.27 | 2.14 | 1.59 | -0.04 | 0.24 | 0.17 | 4.87 | 4.94 | 5.22 | 0.07 | -0.14 | 0.20 | 1.923 | 1.303 | 126.76 | 25.0 |
| 9.7 | 2.25 | 1.91 | 1.55 | -0.02 | 0.09 | 0.04 | 4.73 | 5.16 | 5.15 | 0.00 | 0.18 | 0.31 | 1.906 | 1.315 | 129.25 | 25.1 |
| 9.8 | 2.38 | 1.89 | 1.60 | -0.01 | 0.07 | 0.02 | 5.04 | 4.75 | 5.16 | 0.10 | 0.15 | 0.21 | 1.912 | 1.304 | 129.52 | 24.9 |
| 9.9 | 2.13 | 2.00 | 1.15 | -0.05 | 0.00 | -0.10 | 4.98 | 4.92 | 5.45 | -0.01 | 0.10 | 0.16 | 1.894 | 1.351 | 135.53 | 25.8 |
| 10.0 | 2.40 | 1.74 | 1.11 | 0.03 | 0.08 | -0.14 | 5.10 | 5.07 | 5.11 | -0.09 | 0.07 | -0.04 | 1.889 | 1.349 | 136.70 | 25.9 |
| 10.1 | 2.02 | 1.38 | 0.99 | -0.01 | -0.10 | 0.10 | 5.29 | 4.91 | 4.98 | 0.01 | 0.05 | 0.15 | 1.834 | 1.379 | 141.19 | 26.3 |
| 10.2 | 1.81 | 1.36 | 0.90 | 0.01 | -0.06 | 0.02 | 5.26 | 4.76 | 4.88 | 0.05 | 0.06 | 0.04 | 1.804 | 1.377 | 142.35 | 26.1 |
| 10.3 | 1.51 | 1.34 | 0.71 | -0.04 | -0.04 | -0.03 | 5.05 | 4.87 | 5.00 | -0.01 | 0.06 | 0.25 | 1.774 | 1.401 | 146.23 | 26.6 |
| 10.4 | 1.42 | 1.28 | 0.73 | 0.09 | -0.04 | 0.00 | 4.96 | 4.63 | 4.72 | -0.03 | -0.10 | 0.18 | 1.739 | 1.372 | 144.59 | 25.9 |
| 10.5 | 1.14 | 1.21 | 0.75 | -0.07 | -0.08 | -0.27 | 4.73 | 4.61 | 4.83 | -0.04 | -0.14 | 0.32 | 1.713 | 1.378 | 146.70 | 26.0 |
| 10.6 | 1.15 | 1.14 | 0.39 | 0.07 | 0.10 | -0.24 | 4.88 | 4.45 | 4.49 | -0.08 | 0.05 | 0.19 | 1.671 | 1.378 | 148.06 | 26.1 |
| 10.7 | 1.12 | 1.20 | 0.40 | 0.13 | 0.04 | -0.36 | 4.66 | 4.29 | 4.40 | -0.03 | 0.04 | 0.11 | 1.650 | 1.348 | 146.20 | 25.5 |
| 10.8 | 0.97 | 1.23 | 0.57 | 0.12 | -0.08 | -0.41 | 4.59 | 4.56 | 4.47 | 0.17 | 0.13 | -0.08 | 1.667 | 1.361 | 149.02 | 25.8 |
| 10.9 | 0.97 | 1.08 | 0.37 | 0.00 | -0.08 | -0.20 | 4.66 | 4.54 | 4.50 | 0.23 | -0.07 | -0.08 | 1.650 | 1.384 | 152.94 | 26.3 |
| 11.0 | 0.75 | 0.89 | 0.15 | -0.13 | 0.00 | -0.11 | 4.31 | 4.36 | 4.10 | 0.15 | 0.01 | -0.13 | 1.565 | 1.360 | 151.67 | 25.9 |
| 11.1 | 0.95 | 0.97 | 0.41 | -0.18 | -0.05 | -0.21 | 4.50 | 4.51 | 4.04 | -0.02 | -0.06 | -0.05 | 1.612 | 1.349 | 151.81 | 25.5 |
| 11.2 | 0.88 | 0.81 | 0.31 | -0.06 | -0.01 | -0.13 | 4.20 | 4.18 | 3.94 | -0.04 | -0.07 | -0.06 | 1.554 | 1.321 | 149.97 | 24.9 |
| 11.3 | 0.88 | 1.04 | 0.47 | -0.08 | 0.07 | -0.21 | 4.22 | 4.16 | 3.91 | 0.04 | -0.12 | -0.09 | 1.577 | 1.299 | 148.74 | 24.4 |
| 11.4 | 0.80 | 1.10 | 0.35 | -0.05 | -0.01 | -0.16 | 4.24 | 4.11 | 3.98 | 0.00 | 0.07 | -0.24 | 1.570 | 1.309 | 151.25 | 24.6 |
| 11.5 | 0.64 | 1.09 | 0.23 | 0.05 | 0.06 | -0.15 | 4.11 | 4.15 | 3.78 | -0.08 | -0.07 | -0.06 | 1.536 | 1.307 | 152.30 | 24.7 |
| 11.6 | 0.94 | 1.28 | 0.38 | 0.01 | 0.11 | -0.23 | 4.10 | 4.41 | 3.78 | 0.10 | 0.04 | -0.24 | 1.589 | 1.288 | 151.44 | 24.2 |
| 11.7 | 0.83 | 1.20 | 0.30 | -0.13 | 0.10 | -0.07 | 4.21 | 4.75 | 3.61 | -0.03 | 0.04 | -0.23 | 1.587 | 1.320 | 156.55 | 24.9 |
| 11.8 | 0.75 | 0.77 | 0.52 | -0.18 | 0.04 | -0.14 | 4.20 | 5.11 | 3.75 | -0.03 | 0.09 | -0.32 | 1.595 | 1.364 | 163.12 | 25.7 |
| 11.9 | 0.56 | 0.51 | 0.50 | -0.09 | 0.13 | 0.05 | 4.18 | 4.73 | 3.86 | -0.08 | 0.16 | -0.31 | 1.551 | 1.372 | 165.44 | 26.0 |
| 12.0 | 0.58 | 0.32 | 0.29 | 0.07 | 0.02 | 0.10 | 4.16 | 4.78 | 4.03 | -0.09 | 0.10 | -0.46 | 1.539 | 1.404 | 170.81 | 26.8 |
| 12.1 | 0.58 | 0.08 | 0.40 | 0.05 | -0.08 | 0.16 | 4.31 | 4.97 | 4.01 | 0.08 | 0.27 | -0.08 | 1.549 | 1.430 | 175.36 | 27.4 |
| 12.2 | 0.56 | 0.07 | 0.26 | -0.17 | -0.12 | 0.23 | 4.31 | 4.90 | 4.03 | -0.12 | 0.10 | -0.25 | 1.536 | 1.436 | 177.61 | 27.6 |
| 12.3 | 0.55 | -0.66 | 0.05 | 0.20 | 0.07 | 0.02 | 4.54 | 4.89 | 4.00 | -0.15 | 0.06 | -0.24 | 1.493 | 1.499 | 186.86 | 29.5 |
| 12.4 | -0.06 | -0.85 | -0.12 | 0.17 | -0.09 | 0.36 | 4.84 | 4.30 | 4.07 | 0.04 | 0.30 | -0.31 | 1.427 | 1.543 | 193.94 | 31.0 |
| 12.5 | -0.41 | -0.95 | -0.45 | -0.05 | -0.29 | 0.17 | 4.48 | 4.33 | 3.75 | -0.06 | -0.04 | -0.16 | 1.347 | 1.555 | 197.03 | 32.0 |
| 12.6 | -0.58 | -1.04 | -0.50 | -0.03 | -0.10 | 0.43 | 3.88 | 3.79 | 3.59 | 0.03 | -0.15 | -0.07 | 1.248 | 1.504 | 192.08 | 31.8 |
| 12.7 | -0.37 | -0.74 | -0.49 | -0.02 | -0.02 | 0.35 | 4.03 | 3.64 | 3.56 | -0.04 | -0.06 | 0.06 | 1.274 | 1.469 | 189.07 | 30.6 |
| 12.8 | -0.61 | -0.68 | -0.59 | 0.05 | 0.02 | 0.31 | 3.93 | 3.50 | 3.37 | -0.01 | 0.00 | 0.13 | 1.230 | 1.463 | 189.86 | 31.0 |
| 12.9 | -0.78 | -0.75 | -0.34 | 0.02 | -0.14 | 0.26 | 3.53 | 3.46 | 3.34 | -0.10 | 0.03 | 0.20 | 1.199 | 1.436 | 187.77 | 30.6 |
| 13.0 | -0.71 | -0.70 | -0.42 | -0.05 | 0.04 | 0.20 | 3.49 | 3.50 | 3.35 | 0.07 | -0.08 | 0.28 | 1.203 | 1.433 | 188.83 | 30.4 |
| 13.1 | -0.73 | -1.04 | -0.74 | -0.04 | -0.17 | 0.06 | 3.38 | 3.48 | 3.46 | -0.03 | -0.04 | 0.29 | 1.163 | 1.479 | 196.41 | 32.3 |
| 13.2 | -0.93 | -1.02 | -0.87 | -0.02 | -0.01 | 0.07 | 3.26 | 3.12 | 3.12 | -0.04 | 0.01 | 0.21 | 1.087 | 1.456 | 194.85 | 32.9 |
| 13.3 | -0.63 | -1.04 | -0.60 | 0.00 | -0.21 | -0.02 | 2.73 | 3.09 | 3.11 | -0.08 | 0.02 | 0.35 | 1.075 | 1.382 | 186.34 | 30.8 |
| 13.4 | -0.57 | -1.03 | -0.86 | 0.14 | -0.08 | -0.17 | 2.92 | 2.82 | 3.07 | -0.07 | -0.20 | 0.21 | 1.055 | 1.391 | 188.91 | 31.5 |
| 13.5 | -0.73 | -0.85 | -0.87 | 0.06 | 0.04 | -0.08 | 2.91 | 2.71 | 2.65 | 0.21 | -0.14 | 0.12 | 1.015 | 1.359 | 185.92 | 31.4 |
| 13.6 | -0.57 | -0.87 | -0.67 | -0.15 | 0.07 | -0.16 | 2.61 | 2.68 | 2.58 | 0.00 | -0.22 | 0.08 | 1.003 | 1.308 | 180.27 | 29.8 |
| 13.7 | -0.45 | -0.82 | -0.58 | 0.09 | 0.11 | -0.25 | 2.60 | 2.70 | 2.73 | -0.06 | -0.04 | 0.08 | 1.032 | 1.298 | 180.17 | 29.0 |
| 14.0 | -0.38 | -0.70 | -0.62 | 0.05 | -0.01 | -0.15 | 2.54 | 2.39 | 2.41 | 0.01 | 0.01 | -0.03 | 0.987 | 1.241 | 176.10 | 28.2 |
| 14.5 | -0.43 | -0.53 | -0.46 | -0.08 | 0.00 | -0.06 | 2.53 | 1.91 | 2.24 | -0.01 | 0.10 | -0.04 | 0.948 | 1.172 | 172.29 | 26.8 |
| 15.0 | -0.70 | -0.74 | -0.74 | 0.04 | -0.13 | 0.07 | 2.02 | 1.73 | 2.13 | -0.02 | 0.08 | -0.13 | 0.825 | 1.187 | 180.52 | 30.4 |
| 15.5 | -0.62 | -0.48 | -0.66 | -0.08 | -0.02 | 0.05 | 1.83 | 1.58 | 1.62 | 0.01 | -0.01 | -0.11 | 0.772 | 1.086 | 170.64 | 28.5 |
| 16.0 | -0.49 | -0.44 | -0.47 | 0.00 | 0.04 | 0.05 | 1.73 | 1.33 | 1.41 | 0.03 | -0.02 | -0.01 | 0.740 | 1.008 | 163.46 | 26.9 |
| 16.5 | -0.44 | -0.18 | -0.35 | -0.06 | -0.03 | -0.03 | 1.40 | 1.21 | 1.22 | 0.00 | -0.09 | -0.02 | 0.705 | 0.906 | 151.52 | 24.4 |
| 17.0 | -0.34 | -0.19 | -0.08 | -0.02 | 0.01 | 0.07 | 1.18 | 1.32 | 1.06 | 0.02 | -0.06 | -0.15 | 0.708 | 0.838 | 144.44 | 21.8 |
| 17.5 | -0.21 | -0.12 | -0.05 | -0.04 | 0.02 | 0.02 | 1.12 | 1.04 | 0.99 | -0.04 | -0.01 | -0.06 | 0.683 | 0.769 | 136.48 | 20.2 |
| 18.0 | -0.07 | -0.03 | 0.00 | 0.00 | 0.03 | 0.16 | 0.97 | 1.06 | 1.08 | -0.01 | 0.04 | -0.03 | 0.708 | 0.731 | 133.38 | 18.1 |
| 18.5 | 0.03 | 0.12 | 0.16 | 0.03 | -0.08 | 0.11 | 0.90 | 0.86 | 0.97 | 0.01 | 0.04 | 0.02 | 0.714 | 0.637 | 119.49 | 14.8 |
| 19.0 | 0.26 | 0.32 | 0.30 | -0.01 | -0.03 | 0.04 | 0.95 | 1.00 | 0.96 | -0.01 | -0.03 | 0.00 | 0.809 | 0.599 | 115.40 | 10.9 |

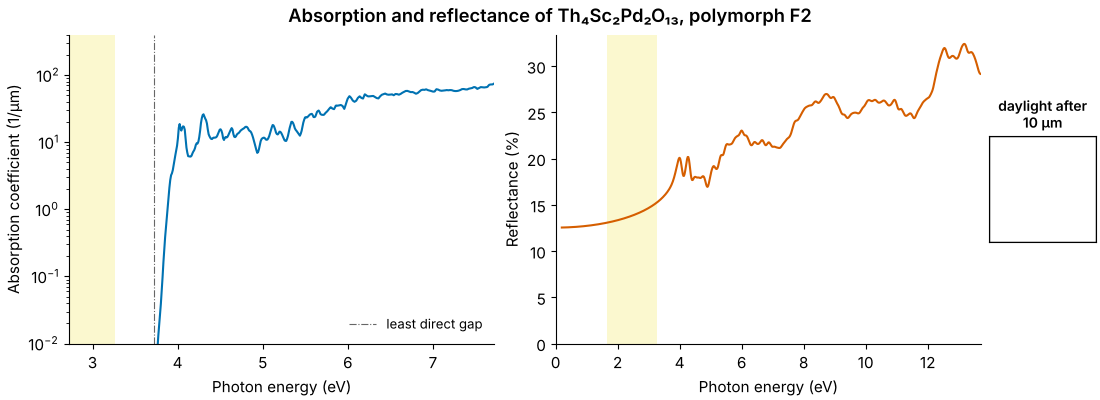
The absorption coefficient of the mean permittivity (left), and the reflectance face on as a mean over polarisations, smoothed by 0.05 eV (middle), moved up by 1.49 eV to HSE06's gap. Yellow marks the visible range. The square is the colour of daylight after 10 µm of the crystal, with no loss to reflection.

Daylight that has passed 10 µm of the crystal has the CIELAB coordinates L* 100, a* 0, b* 0, which is colourless. With no shift it has L* 89, a* 11, b* 144, which is yellow. Daylight and the eye are the CIE's standards, D65 and the observer of 1931. Excitons, which are left out, absorb below the gap, and so could colour it.

These are the most prominent peaks of the mean ε₂ between bands below 14 eV, after smoothing by 0.1 eV. The shares are those of the transitions within 0.25 eV of each, by the shells on which they start and end.

| Energy (eV) | ε₂ | Largest shares |
| --- | --- | --- |
| 4.32 | 1.64 | Pd d → Pd d 32%, O p → Pd d 20% and Pd d → O p 18% |
| 8.68 | 5.81 | O p → Th f 41%, O p → Sc d 14% and Pd d → Th f 9% |

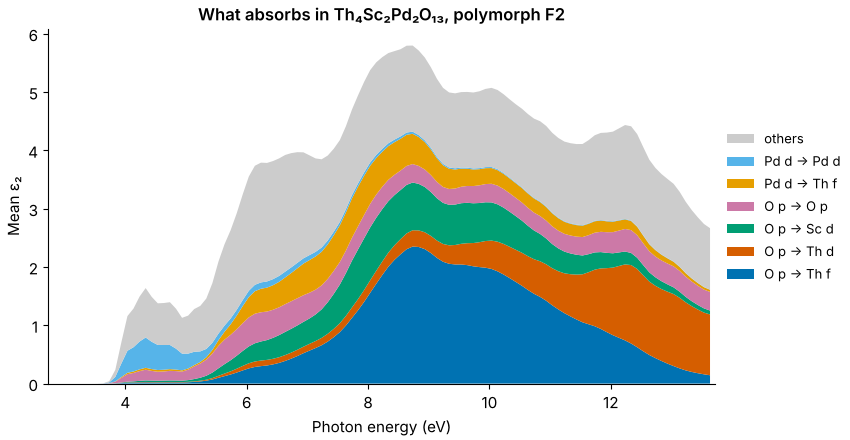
The mean ε₂, moved up by 1.49 eV to HSE06's gap, smoothed by 0.1 eV and split by the shells on which its transitions start and end. The shares are those at the coarser mesh's points, by the states' weights in the atoms' spheres.

#### Energy loss and films

A fast electron loses energy in proportion to −Im(1/ε), which peaks at a plasmon, where ε₁ passes through zero. A peak at which ε₁ stays far from zero comes from transitions between bands, and the main plasmon can lie above the range shown. Local fields, which are left out, move such peaks, and transitions above 30 eV count here only by their static part. The curve is highest near the end of its range, and isn't reliable there, since local fields can damp such a rise strongly and the calculated bands are running out.

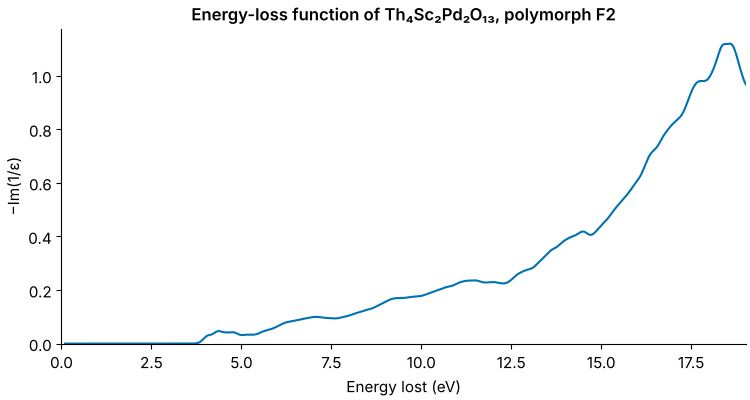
The loss function of the mean permittivity, as fast electrons would see it at small angles, moved up by 1.49 eV to HSE06's gap, smoothed by 0.1 eV.

| Peak (eV) | −Im(1/ε) | ε₁ there | ε₂ there |
| --- | --- | --- | --- |
| 18.58 | 1.12 | 0.11 | 0.86 |

A free-standing film of thickness d passes the share |(1 − r²) e^(iδ) / (1 − r² e^(2iδ))|² of the light, with r = (√ε − 1)/(√ε + 1) and δ = 2π √ε d/λ. The table gives it in %, for the mean permittivity.

| Wavelength (nm) | 50 nm | 200 nm | 1000 nm |
| --- | --- | --- | --- |
| 193 | 4.7 | 0.0 | 0.0 |
| 248 | 47.0 | 7.0 | 0.0 |
| 355 | 58.7 | 56.7 | 82.9 |
| 405 | 55.8 | 74.4 | 89.4 |
| 486 | 57.5 | 80.1 | 99.4 |
| 589 | 62.5 | 58.5 | 65.2 |
| 656 | 65.9 | 67.6 | 59.1 |
| 1064 | 81.3 | 80.5 | 99.6 |
| 1550 | 89.8 | 60.5 | 71.4 |
| 2500 | 95.7 | 66.7 | 68.1 |

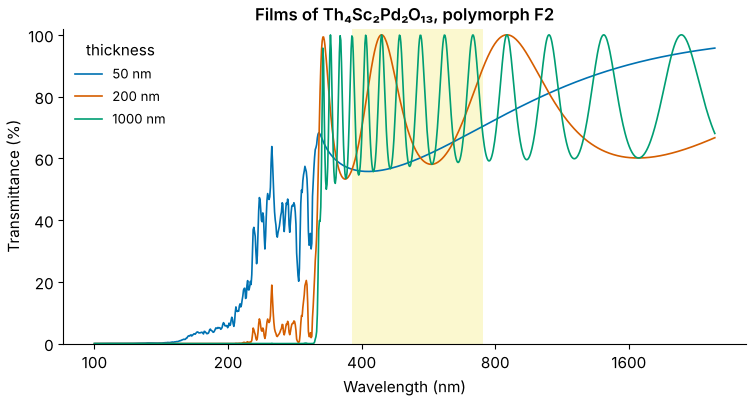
The transmittance of free-standing films of fine grains, with their interference fringes, moved up by 1.49 eV to HSE06's gap. Yellow marks the visible range.

#### Refractive index

Under the gap the principal indices are the roots of the tensor's eigenvalues, and the birefringence is the greatest less the least. The lattice's part, which lowers the index in the infrared, is left out.

| Wavelength (nm) | Least | Middle | Greatest | Mean | Birefringence |
| --- | --- | --- | --- | --- | --- |
| 355 | 2.203 | 2.247 | 2.542 | 2.331 | 0.339 |
| 405 | 2.150 | 2.196 | 2.404 | 2.250 | 0.254 |
| 486 | 2.108 | 2.153 | 2.316 | 2.192 | 0.208 |
| 589 | 2.081 | 2.125 | 2.266 | 2.157 | 0.185 |
| 656 | 2.071 | 2.114 | 2.248 | 2.145 | 0.177 |
| 1064 | 2.047 | 2.088 | 2.207 | 2.114 | 0.161 |
| 1550 | 2.039 | 2.080 | 2.195 | 2.105 | 0.156 |
| 2500 | 2.035 | 2.075 | 2.189 | 2.100 | 0.154 |
| 5000 | 2.033 | 2.073 | 2.186 | 2.097 | 0.152 |

The Abbe number is (n₅₈₉ − 1)/(n₄₈₆ − n₆₅₆) = 1.1575/0.04744 = 24. Infrared phonons and excitons, which are missing, would both lower it.

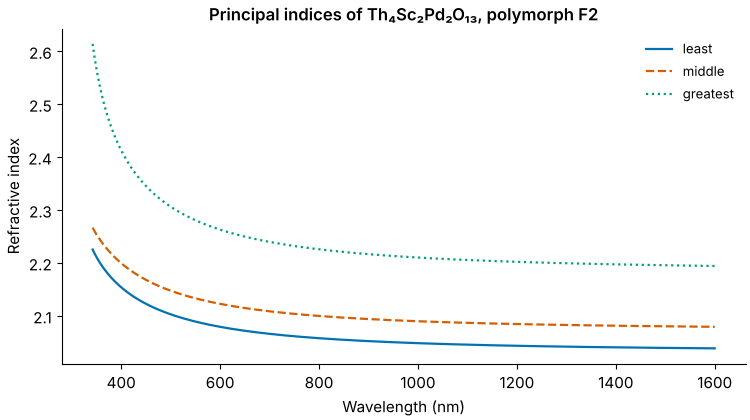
The three principal refractive indices where the crystal doesn't absorb by direct transitions, moved up by 1.49 eV to HSE06's gap. The lattice's part is left out.

Up to 2.79 eV the mean permittivity fits Sellmeier's form n² = 2.7035 + 1.6969 λ²/(λ² − 0.04620), with λ in µm, and misses by 3.6e-04 as a root mean square. From it come the group index, n − λ dn/dλ, and the dispersion of the group velocity, λ³/(2πc²) d²n/dλ². The lattice's part, which turns the dispersion negative in the infrared, is left out.

| Wavelength (nm) | Index | Group index | Dispersion (fs²/mm) |
| --- | --- | --- | --- |
| 486 | 2.194 | 2.428 | 778 |
| 589 | 2.159 | 2.298 | 516 |
| 656 | 2.146 | 2.252 | 425 |
| 1064 | 2.115 | 2.150 | 211 |
| 1550 | 2.106 | 2.122 | 136 |
| 2500 | 2.101 | 2.107 | 81 |

#### Excitons

The gap is indirect, so this is the exciton between the two band edges, and not the one that light makes directly. The band structure's run gave the edges' curvatures along x, y and z, as inverse masses in units of the free electron's: 0.115, 0.126, 0.042 for holes and 0.420, 0.609, 0.556 for electrons. Their means are 0.094 and 0.528, so the reduced mass is μ = 1/(0.094 + 0.528) = 1.606. With the electronic permittivity ε = 4.40, the hydrogen model binds an exciton by 13.606 eV × μ/ε² = 1129 meV, at a radius of 0.529 Å × ε/μ = 1.4 Å. That radius is under 8 Å, the least at which the model is trusted here, so the number only says that the exciton is tightly bound.

#### As a solar absorber

A film of thickness d with a mirror behind it absorbs the share 1 − exp(−2αd) of each energy in the standard spectrum AM1.5G (ASTM G173, 1000 W/m²), which gives its short-circuit current J. Its dark current is taken as the emission of a perfect absorber with its gap of 3.6991 eV, without spin–orbit coupling, at 300 K: J₀ = 2πq (kT)³ (x² + 2x + 2) exp(−x)/(h³c²) = 4.09e-56 mA/cm², with q the electron's charge and x the gap over kT. So a weak edge lowers the current, and isn't allowed to raise the open-circuit voltage, V = kT ln(J/J₀ + 1)/q. The efficiency is the greatest power on the diode's curve, J × V × the fill factor, over the sunlight's. All the sunlight above the gap would give 0.2 mA/cm² and 0.6%, which is Shockley and Queisser's limit. Defects, reflection and transport are left out.

| Thickness (nm) | J (mA/cm²) | Share of the light above the gap (%) | V (V) | Fill factor | Efficiency (%) |
| --- | --- | --- | --- | --- | --- |
| 50 | 0.01 | 8 | 3.187 | 0.953 | 0.0 |
| 100 | 0.02 | 12 | 3.198 | 0.953 | 0.1 |
| 200 | 0.03 | 17 | 3.207 | 0.953 | 0.1 |
| 500 | 0.04 | 24 | 3.216 | 0.954 | 0.1 |
| 1000 | 0.05 | 29 | 3.221 | 0.954 | 0.2 |
| 2000 | 0.06 | 35 | 3.226 | 0.954 | 0.2 |
| 5000 | 0.08 | 42 | 3.231 | 0.954 | 0.2 |

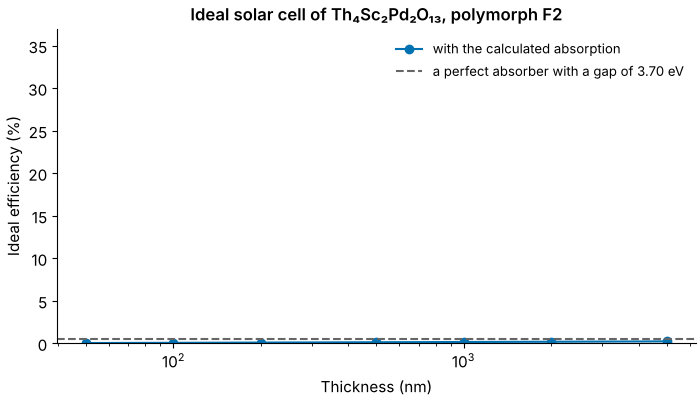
An ideal solar cell's efficiency against the film's thickness, with two passes of the light and a perfect absorber's dark current.

#### Error bars

Each value was found again from the coarser mesh's spectrum, and with the gap raised by its own error bar. Its error bar is the root of the sum of the two changes' squares. That covers the sampling of the Brillouin zone alone, and not along a₂ and a₃, where both meshes have the same count. The last column has each value with r²SCAN+rVV10's own gap, and so shows how much it hangs on the functional. Neither covers excitons, local fields or the lattice's motion.

|  | Finer mesh | Coarser mesh | Gap raised by its error bar | ± | With no shift |
| --- | --- | --- | --- | --- | --- |
| Mean electronic permittivity after the shift | 4.400 | 4.406 | 4.399 | 0.006 | 5.123 |
| Least principal permittivity | 4.131 | 4.143 | 4.130 | 0.012 | 4.738 |
| Greatest principal permittivity | 4.772 | 4.774 | 4.771 | 0.002 | 5.677 |
| Mean index at 589 nm | 2.1575 | 2.1587 | 2.1572 | 0.0013 | 2.4338 |
| Birefringence at 589 nm without local fields | 0.1851 | 0.1819 | 0.1850 | 0.0032 | 0.3828 |
| Abbe number | 24.4 | 24.5 | 24.4 | 0.1 | – |
| Energy at which absorption first reaches 1 per µm (eV) | 3.882 | 3.878 | 3.884 | 0.004 | 2.411 |
| Absorption 0.5 eV above the least direct gap (1/µm) | 9.66 | 13.36 | 9.46 | 3.71 | 6.35 |
| Absorption 1 eV above the least direct gap (1/µm) | 13.91 | 20.51 | 13.99 | 6.60 | 9.21 |
| Ideal solar efficiency of a 500 nm film (%) | 0.13 | 0.14 | 0.13 | 0.00 | 13.13 |
| Ideal solar efficiency of a 2 µm film (%) | 0.19 | 0.20 | 0.19 | 0.00 | 14.16 |
| Solar limit of a perfect absorber with the same gap (%) | 0.56 | 0.56 | 0.55 | 0.01 | 18.29 |
| Reflectance at 589 nm (%) | 13.43 | 13.45 | 13.43 | 0.02 | 17.40 |

The error bar of HSE06's gaps is the 0.0024 eV between its two meshes, and covers the mesh alone.

#### Limits

The shift rests on HSE06. Another hybrid can give another gap, which the error bars don't cover.

The exciton's radius is too small for the hydrogen model, so its binding is only a rough size.

Local fields differ between the axes, so they can change the birefringence by far more than its error bar here. A self-consistent response to a field includes them, and this spectrum doesn't.

```

mean index at 589 nm: 2.236, not 2.157 (4% more)
local fields are still left out, and the other values, tables and pictures keep the first bands
wall time: 680 s on 16 CPU cores (AMD EPYC)
```

Further known sources of error: the limited number of empty bands.

## Carrier masses of Th4Sc2Pd2O13 (F2)

The bands are VASP's, in r²SCAN, with a Hubbard U where the polymorph has one.

The values are those of state F2-1, which stands for the polymorph.

### The bands

The cell, in Å, is the one relaxed in r²SCAN+rVV10, with 42 atoms. Tensors below are in its Cartesian frame, directions in square brackets are the nearest short multiples of its vectors, within 8°, and k-points are fractions of its reciprocal vectors.

```
    3.8727     0.0009    -0.0001
   -1.8689    11.8707    -0.0039
   -1.9300    -0.4301    12.2201
```

The density was found in r²SCAN without spin–orbit coupling, in VASP, with plane waves to 500 eV on a 7×3×2 mesh. rVV10, which serves the forces, is left out.

VASP printed these iterations, with the energy, its change and the residuals:

```
       N       E                     dE             d eps       ncg     rms          rms(c)
DAV:   1    -0.102574953694E+04   -0.10257E+04   -0.16089E+01 15760   0.225E+01    0.880E+00
DAV:   2    -0.102545487630E+04    0.29466E+00   -0.39185E+00 18292   0.166E+01    0.553E+00
DAV:   3    -0.102535809743E+04    0.96779E-01   -0.87631E-01 18464   0.510E+00    0.236E+00
DAV:   4    -0.102535392274E+04    0.41747E-02   -0.21709E-01 18544   0.197E+00    0.145E+00
DAV:   5    -0.102534211915E+04    0.11804E-01   -0.42852E-02 17912   0.119E+00    0.704E-01
DAV:   6    -0.102533974225E+04    0.23769E-02   -0.33656E-02 17408   0.846E-01    0.480E-01
DAV:   7    -0.102534112244E+04   -0.13802E-02   -0.15249E-02 17616   0.537E-01    0.380E-01
DAV:   8    -0.102534109953E+04    0.22911E-04   -0.23365E-03 17896   0.296E-01    0.219E-01
DAV:   9    -0.102534108564E+04    0.13890E-04   -0.12716E-03 16280   0.171E-01    0.848E-02
DAV:  10    -0.102534107008E+04    0.15554E-04   -0.96908E-05  7432   0.887E-02    0.537E-02
DAV:  11    -0.102534105508E+04    0.15008E-04   -0.89759E-05  7424   0.951E-02    0.183E-02
DAV:  12    -0.102534106123E+04   -0.61554E-05   -0.91077E-05  7392   0.740E-02    0.899E-03
DAV:  13    -0.102534106737E+04   -0.61369E-05   -0.66004E-05  7392   0.806E-02
   1 F= -.10253411E+04 E0= -.10253411E+04  d E =-.542102E-51
```

Transport needs the bands' slopes within a few kT of each edge, which a uniform mesh smooths over where a valley is narrow. So the levels were found on a 12×4×4 mesh. No band bends sharply enough near an edge to need a finer spacing there. The mesh has 100 distinct k-points. 18 valence and 4 conduction bands come within 1.2 eV of the edges, and BoltzTraP2 fitted each by a Fourier series that reaches 90 Å in real space. The density, the levels and the fit took 7202 s on 16 CPUs (AMD EPYC).

These are the levels in eV that VASP returned at those k-points, beginning with the nearest to either edge. V1 is the highest valence level and C1 the lowest conduction level.

| k | V3 | V2 | V1 | C1 | C2 | C3 |
| --- | --- | --- | --- | --- | --- | --- |
| (0, 0.5, 0.5) | 5.6329 | 5.7025 | 5.8048 | 8.0516 | 8.6119 | 8.6279 |
| (0.417, 0.5, 0.25) | 5.6528 | 5.7185 | 5.8309 | 8.2638 | 8.5354 | 8.6178 |
| (0.5, 0.5, 0.5) | 5.6793 | 5.7191 | 5.8281 | 8.2633 | 8.5209 | 8.6418 |
| (0.5, 0.5, 0.25) | 5.6809 | 5.7164 | 5.8258 | 8.2678 | 8.5248 | 8.6335 |
| (0.5, 0.25, 0.25) | 5.6879 | 5.7215 | 5.8250 | 8.2674 | 8.5255 | 8.6195 |
| (0.417, 0.25, 0.25) | 5.6792 | 5.7116 | 5.8244 | 8.2658 | 8.5222 | 8.6093 |
| (0.5, 0.5, 0) | 5.6745 | 5.7178 | 5.8243 | 8.2725 | 8.5285 | 8.6248 |
| (0.417, 0.5, 0.5) | 5.6684 | 5.7085 | 5.8233 | 8.2590 | 8.5261 | 8.6308 |
| (0.333, 0.5, 0.25) | 5.6231 | 5.6991 | 5.8224 | 8.2451 | 8.5518 | 8.6105 |
| (0.5, 0.25, 0.5) | 5.6945 | 5.7239 | 5.8211 | 8.2648 | 8.5203 | 8.6242 |
| (0.417, −0.25, 0.5) | 5.6616 | 5.7240 | 5.8192 | 8.2615 | 8.5284 | 8.6120 |
| (0.5, 0.25, 0) | 5.6914 | 5.7191 | 5.8170 | 8.2731 | 8.5211 | 8.6220 |
| (0.333, 0.5, 0.5) | 5.6448 | 5.6889 | 5.8145 | 8.2433 | 8.5446 | 8.6162 |
| (0.5, 0, 0.5) | 5.7126 | 5.7250 | 5.8139 | 8.2667 | 8.5195 | 8.6094 |
| (0.417, 0.25, 0) | 5.6656 | 5.7211 | 5.8137 | 8.2703 | 8.5073 | 8.6250 |
| (0.333, −0.25, 0.5) | 5.6263 | 5.6976 | 5.8125 | 8.2489 | 8.5376 | 8.6146 |
| (0.417, 0.25, 0.5) | 5.6988 | 5.7062 | 5.8124 | 8.2612 | 8.5180 | 8.6181 |
| (0.5, 0.25, −0.25) | 5.6943 | 5.7237 | 5.8124 | 8.2705 | 8.5165 | 8.6262 |
| (0.25, 0.5, 0.25) | 5.6271 | 5.6809 | 5.8123 | 8.2047 | 8.5647 | 8.6234 |
| (0.333, 0.25, 0.25) | 5.6634 | 5.6856 | 5.8123 | 8.2533 | 8.5180 | 8.6074 |
| (0.417, 0.5, 0) | 5.6487 | 5.7196 | 5.8111 | 8.2654 | 8.5297 | 8.6254 |
| (0.5, 0, 0.25) | 5.7053 | 5.7262 | 5.8110 | 8.2702 | 8.5164 | 8.6145 |
| (0.417, −0.25, 0.25) | 5.6635 | 5.7230 | 5.8105 | 8.2646 | 8.5310 | 8.6158 |
| (0.417, −0.25, −0.25) | 5.6775 | 5.7046 | 5.8100 | 8.2615 | 8.5261 | 8.6144 |
| (0.5, 0, 0) | 5.7013 | 5.7243 | 5.8083 | 8.2739 | 8.5137 | 8.6197 |
| (0.417, 0, −0.25) | 5.6718 | 5.7269 | 5.8082 | 8.2670 | 8.5066 | 8.6139 |
| (0.417, 0, 0.5) | 5.6817 | 5.7320 | 5.8075 | 8.2639 | 8.5192 | 8.6027 |
| (0.25, 0.5, 0.5) | 5.6315 | 5.6777 | 5.8074 | 8.2074 | 8.5735 | 8.6024 |
| (0.25, −0.25, 0.5) | 5.6141 | 5.6773 | 5.8063 | 8.2151 | 8.5318 | 8.6603 |
| (0.083, 0.5, 0.5) | 5.6437 | 5.6926 | 5.8011 | 8.0799 | 8.6059 | 8.6209 |
| (0.167, 0.5, 0.25) | 5.6385 | 5.6841 | 5.8044 | 8.1455 | 8.5423 | 8.6791 |
| (0.333, 0.25, 0) | 5.6393 | 5.6956 | 5.8032 | 8.2556 | 8.5083 | 8.6258 |
| (0, 0.5, 0.25) | 5.6330 | 5.6998 | 5.7970 | 8.0825 | 8.4876 | 8.7619 |
| (0.417, 0, 0) | 5.6913 | 5.7069 | 5.8023 | 8.2695 | 8.5057 | 8.6196 |
| (0.417, 0, 0.25) | 5.6961 | 5.7148 | 5.8019 | 8.2666 | 8.5178 | 8.6080 |
| (0.083, 0.5, 0.25) | 5.6305 | 5.7002 | 5.8018 | 8.0944 | 8.5099 | 8.7373 |
| (0.417, 0.5, −0.25) | 5.6756 | 5.7054 | 5.8012 | 8.2604 | 8.5224 | 8.6365 |
| (0, 0.25, 0.25) | 5.6595 | 5.6818 | 5.7849 | 8.0843 | 8.5734 | 8.6478 |
| (0.167, 0.5, 0.5) | 5.6482 | 5.6775 | 5.8002 | 8.1456 | 8.5930 | 8.6057 |
| (0.417, −0.25, 0) | 5.6772 | 5.7070 | 5.8001 | 8.2645 | 8.5280 | 8.6189 |
| (0.333, 0, −0.25) | 5.6374 | 5.6949 | 5.8000 | 8.2593 | 8.5105 | 8.6051 |
| (0.25, 0.25, 0.25) | 5.6535 | 5.6700 | 5.7986 | 8.2226 | 8.5205 | 8.6205 |
| (0.417, 0.25, −0.25) | 5.6691 | 5.7302 | 5.7982 | 8.2655 | 8.5051 | 8.6320 |
| (0.333, −0.25, 0.25) | 5.6243 | 5.7052 | 5.7978 | 8.2460 | 8.5434 | 8.6234 |
| (0.167, −0.25, 0.5) | 5.6441 | 5.6734 | 5.7975 | 8.1594 | 8.5016 | 8.7239 |
| (0.333, 0.25, 0.5) | 5.6753 | 5.6947 | 5.7973 | 8.2471 | 8.5371 | 8.5957 |
| (0, 0.25, 0.5) | 5.6332 | 5.7000 | 5.7824 | 8.0881 | 8.4448 | 8.7952 |
| (0.333, 0, 0.5) | 5.6532 | 5.7085 | 5.7956 | 8.2530 | 8.5285 | 8.5964 |
| (0.25, 0.25, 0) | 5.6259 | 5.6780 | 5.7937 | 8.2235 | 8.5391 | 8.6224 |
| (0.333, −0.25, −0.25) | 5.6468 | 5.6777 | 5.7928 | 8.2504 | 8.5337 | 8.6103 |
| (0.25, 0, −0.25) | 5.6242 | 5.6649 | 5.7910 | 8.2357 | 8.5226 | 8.6248 |
| (0.083, −0.25, 0.5) | 5.6549 | 5.6817 | 5.7896 | 8.1068 | 8.4661 | 8.7752 |
| (0.333, 0, 0) | 5.6624 | 5.6790 | 5.7891 | 8.2608 | 8.4972 | 8.6237 |
| (0.333, 0.5, 0) | 5.6136 | 5.7062 | 5.7885 | 8.2431 | 8.5524 | 8.6206 |
| (0, 0.5, 0) | 5.6164 | 5.6972 | 5.7877 | 8.1214 | 8.4175 | 8.8769 |
| (0.167, 0.25, 0) | 5.6182 | 5.6800 | 5.7873 | 8.1741 | 8.5319 | 8.6695 |
| (0.167, 0.25, 0.25) | 5.6413 | 5.6857 | 5.7869 | 8.1640 | 8.5365 | 8.6400 |
| (0.083, 0.25, 0) | 5.6400 | 5.6838 | 5.7852 | 8.1311 | 8.4931 | 8.7328 |
| (0.25, −0.25, 0.25) | 5.6155 | 5.6874 | 5.7850 | 8.2125 | 8.5226 | 8.6847 |
| (0.25, 0, 0.5) | 5.6343 | 5.6811 | 5.7848 | 8.2284 | 8.4985 | 8.6595 |
| (0.25, 0.25, 0.5) | 5.6587 | 5.6772 | 5.7847 | 8.2196 | 8.5215 | 8.6246 |
| (0.333, 0.25, −0.25) | 5.6418 | 5.7116 | 5.7846 | 8.2490 | 8.5249 | 8.6160 |
| (0.25, −0.25, −0.25) | 5.6310 | 5.6645 | 5.7840 | 8.2236 | 8.5538 | 8.6227 |
| (0.083, 0.25, 0.25) | 5.6437 | 5.6930 | 5.7839 | 8.1043 | 8.5585 | 8.6517 |
| (0.333, 0, 0.25) | 5.6607 | 5.7021 | 5.7838 | 8.2542 | 8.5134 | 8.6159 |
| (0.083, 0.5, −0.25) | 5.6469 | 5.6855 | 5.7829 | 8.1148 | 8.4897 | 8.7413 |
| (0.083, 0.5, 0) | 5.6240 | 5.6951 | 5.7827 | 8.1335 | 8.4438 | 8.8396 |
| (0.167, 0, −0.25) | 5.6339 | 5.6622 | 5.7815 | 8.1902 | 8.4926 | 8.7024 |
| (0.083, −0.25, −0.25) | 5.6636 | 5.6737 | 5.7797 | 8.1140 | 8.5796 | 8.6355 |
| (0.25, 0.25, −0.25) | 5.6287 | 5.6844 | 5.7797 | 8.2208 | 8.5401 | 8.6260 |
| (0, 0.25, 0) | 5.6656 | 5.6865 | 5.7785 | 8.1198 | 8.4651 | 8.7625 |
| (0.167, −0.25, −0.25) | 5.6458 | 5.6710 | 5.7782 | 8.1719 | 8.5732 | 8.6288 |
| (0.333, 0.5, −0.25) | 5.6490 | 5.6944 | 5.7772 | 8.2412 | 8.5460 | 8.6256 |
| (0.083, 0.25, −0.25) | 5.6118 | 5.6896 | 5.7770 | 8.1487 | 8.4069 | 8.8440 |
| (0.167, 0.25, −0.25) | 5.6152 | 5.6755 | 5.7769 | 8.1842 | 8.4711 | 8.7368 |
| (0.25, 0.5, 0) | 5.6160 | 5.6918 | 5.7761 | 8.2070 | 8.5677 | 8.6437 |
| (0, 0.25, −0.25) | 5.6284 | 5.7047 | 5.7759 | 8.1286 | 8.3831 | 8.8952 |
| (0.167, 0.5, 0) | 5.6260 | 5.6893 | 5.7753 | 8.1659 | 8.5072 | 8.7451 |
| (0.25, 0, 0) | 5.6383 | 5.6678 | 5.7753 | 8.2398 | 8.5060 | 8.6362 |
| (0.167, 0.25, 0.5) | 5.6460 | 5.6814 | 5.7751 | 8.1731 | 8.4726 | 8.7027 |
| (0.083, 0.25, 0.5) | 5.6246 | 5.6995 | 5.7746 | 8.1170 | 8.4456 | 8.7689 |
| (0.167, −0.25, 0.25) | 5.6455 | 5.6821 | 5.7742 | 8.1708 | 8.4653 | 8.7841 |
| (0.083, 0, −0.25) | 5.6646 | 5.6682 | 5.7729 | 8.1453 | 8.4488 | 8.7683 |
| (0.167, 0, 0.5) | 5.6438 | 5.6763 | 5.7723 | 8.1920 | 8.4302 | 8.7759 |
| (0.333, −0.25, 0) | 5.6366 | 5.7004 | 5.7717 | 8.2476 | 8.5387 | 8.6194 |
| (0.167, 0.5, −0.25) | 5.6515 | 5.6742 | 5.7716 | 8.1659 | 8.5252 | 8.6855 |
| (0.083, −0.25, 0.25) | 5.6346 | 5.7020 | 5.7712 | 8.1370 | 8.4077 | 8.8694 |
| (0.25, 0.5, −0.25) | 5.6418 | 5.6787 | 5.7708 | 8.2099 | 8.5750 | 8.6201 |
| (0, 0, 0) | 5.6608 | 5.6899 | 5.7656 | 8.1183 | 8.5525 | 8.6460 |
| (0.25, 0, 0.25) | 5.6430 | 5.6893 | 5.7659 | 8.2321 | 8.4884 | 8.6630 |
| (0.167, 0, 0) | 5.6402 | 5.6699 | 5.7633 | 8.1925 | 8.5269 | 8.6479 |
| (0.083, 0, 0) | 5.6621 | 5.6756 | 5.7623 | 8.1402 | 8.5454 | 8.6486 |
| (0, 0, 0.25) | 5.6665 | 5.6860 | 5.7598 | 8.1283 | 8.4198 | 8.7970 |
| (0.083, −0.25, 0) | 5.6737 | 5.6876 | 5.7594 | 8.1432 | 8.4672 | 8.7539 |
| (0.083, 0, 0.5) | 5.6444 | 5.6910 | 5.7583 | 8.1577 | 8.3675 | 8.8798 |
| (0.25, −0.25, 0) | 5.6224 | 5.6923 | 5.7516 | 8.2210 | 8.5358 | 8.6547 |
| (0, 0, 0.5) | 5.6364 | 5.7021 | 5.7500 | 8.1433 | 8.3429 | 8.9208 |
| (0.167, 0, 0.25) | 5.6542 | 5.6917 | 5.7469 | 8.1942 | 8.4464 | 8.7316 |
| (0.167, −0.25, 0) | 5.6525 | 5.6881 | 5.7448 | 8.1839 | 8.5002 | 8.7129 |
| (0.083, 0, 0.25) | 5.6600 | 5.6945 | 5.7426 | 8.1495 | 8.4192 | 8.7834 |

BoltzTraP2 returned 5.8335 eV for the valence band's top and 8.0516 eV for the conduction band's bottom. Their difference is a gap of 2.218 eV, against 2.214 eV in the run that relaxed the cell, which had rVV10 and other settings. A semilocal gap is too narrow, and a hybrid functional widens it by mixing in exact exchange. In separate runs in our DFT code, the dielectric-dependent hybrid of r²SCAN made this state's gap 1.879 eV wider than r²SCAN did, so for transport the two sides were moved that much further apart. That matters only for carriers that heat excites across it, and leaves the masses as they are.

A series can swing between its points, so 40 further k-points beside the edges were calculated and kept out of the fit:

| k | V1 calculated | V1 fitted | C1 calculated | C1 fitted |
| --- | --- | --- | --- | --- |
| (0.002, 0.232, 0.239) | 5.7828 | 5.7826 | 8.0873 | 8.0877 |
| (−0.013, 0.237, 0.278) | 5.7836 | 5.7835 | 8.0853 | 8.0857 |
| (−0.008, 0.298, 0.179) | 5.7867 | 5.7870 | 8.0908 | 8.0909 |
| (−0.034, 0.338, 0.307) | 5.7923 | 5.7927 | 8.0771 | 8.0756 |
| (0.002, 0.232, 0.489) | 5.7795 | 5.7795 | 8.0917 | 8.0920 |
| (−0.013, 0.237, −0.472) | 5.7807 | 5.7804 | 8.0950 | 8.0955 |
| (−0.008, 0.298, 0.429) | 5.7914 | 5.7916 | 8.0713 | 8.0700 |
| (−0.034, 0.338, −0.443) | 5.7959 | 5.7959 | 8.0757 | 8.0766 |
| (0.002, 0.482, 0.239) | 5.7971 | 5.7971 | 8.0826 | 8.0823 |
| (−0.013, 0.487, 0.278) | 5.7971 | 5.7971 | 8.0778 | 8.0775 |
| (−0.008, −0.452, 0.179) | 5.7908 | 5.7908 | 8.1054 | 8.1055 |
| (−0.034, −0.412, 0.307) | 5.7913 | 5.7909 | 8.0921 | 8.0946 |
| (0.002, 0.482, 0.489) | 5.8047 | 5.8047 | 8.0518 | 8.0517 |
| (−0.013, 0.487, −0.472) | 5.8048 | 5.8048 | 8.0527 | 8.0528 |
| (−0.008, −0.452, 0.429) | 5.8022 | 5.8020 | 8.0584 | 8.0594 |
| (−0.034, −0.412, −0.443) | 5.8011 | 5.8010 | 8.0598 | 8.0591 |
| (0.086, 0.482, 0.489) | 5.8008 | 5.8007 | 8.0814 | 8.0815 |
| (0.07, 0.487, −0.472) | 5.8000 | 5.7997 | 8.0744 | 8.0747 |
| (0.075, −0.452, 0.429) | 5.8044 | 5.8047 | 8.0756 | 8.0756 |
| (0.049, −0.412, −0.443) | 5.8007 | 5.8012 | 8.0664 | 8.0651 |
| (0.419, 0.232, 0.239) | 5.8232 | 5.8230 | 8.2665 | 8.2664 |
| (0.404, 0.237, 0.278) | 5.8215 | 5.8214 | 8.2640 | 8.2640 |
| (0.409, 0.298, 0.179) | 5.8259 | 5.8260 | 8.2665 | 8.2665 |
| (0.383, 0.338, 0.307) | 5.8263 | 5.8266 | 8.2592 | 8.2594 |
| (0.419, 0.482, 0.239) | 5.8312 | 5.8313 | 8.2644 | 8.2644 |
| (0.404, 0.487, 0.278) | 5.8312 | 5.8315 | 8.2616 | 8.2616 |
| (0.409, −0.452, 0.179) | 5.8239 | 5.8230 | 8.2635 | 8.2634 |
| (0.383, −0.412, 0.307) | 5.8255 | 5.8256 | 8.2574 | 8.2572 |
| (−0.498, 0.232, 0.239) | 5.8238 | 5.8238 | 8.2677 | 8.2677 |
| (0.487, 0.237, 0.278) | 5.8255 | 5.8255 | 8.2671 | 8.2672 |
| (0.492, 0.298, 0.179) | 5.8263 | 5.8263 | 8.2694 | 8.2694 |
| (0.466, 0.338, 0.307) | 5.8308 | 5.8309 | 8.2659 | 8.2659 |
| (−0.498, 0.482, 0.239) | 5.8259 | 5.8258 | 8.2678 | 8.2679 |
| (0.487, 0.487, 0.278) | 5.8288 | 5.8288 | 8.2670 | 8.2671 |
| (0.492, −0.452, 0.179) | 5.8244 | 5.8243 | 8.2702 | 8.2702 |
| (0.466, −0.412, 0.307) | 5.8267 | 5.8268 | 8.2666 | 8.2667 |
| (−0.498, 0.482, 0.489) | 5.8280 | 5.8281 | 8.2633 | 8.2633 |
| (0.487, 0.487, −0.472) | 5.8273 | 5.8273 | 8.2632 | 8.2632 |
| (0.492, −0.452, 0.429) | 5.8273 | 5.8274 | 8.2639 | 8.2640 |
| (0.466, −0.412, −0.443) | 5.8256 | 5.8256 | 8.2624 | 8.2626 |

Over all the bands, weighted by how near each level is to its edge, the root mean square miss is 1.3 meV. The series overshoots the calculated edges by 3 meV at most.

### Valleys and band edges

A valley is a minimum of a band's distance from the gap. Minima with a barrier of under 15 meV between them count as one valley, which is placed at a point of symmetry if it holds one, and its depth is that of its lowest point. These lie within 0.3 eV of their edge. Copies are those that symmetry makes, less any that are joined in that way, and more copies or bands hold more carriers at the same energy.

| Carriers | k | Depth (eV) | Copies | Bands |
| --- | --- | --- | --- | --- |
| holes | (0.5, 0.5, 0.5) | 0.000 | 1 | 1 |
| holes | (0.5, 0, 0.5) | 0.100 | 1 | 1 |
| holes | (0.5, 0, 0.5) | 0.121 | 1 | 1 |
| holes | (0, 0.5, 0.5) | 0.126 | 1 | 1 |
| holes | (0.073, −0.194, −0.056) | 0.154 | 1 | 1 |
| holes | (0, 0, 0.5) | 0.251 | 1 | 1 |
| holes | (0.5, 0, 0) | 0.289 | 1 | 1 |
| electrons | (0, 0.5, 0.5) | 0.000 | 1 | 1 |
| electrons | (0, 0, 0.5) | 0.289 | 1 | 1 |

The highest valence band is 0.09 eV wide among the calculated points, and the lowest conduction band 0.22 eV.

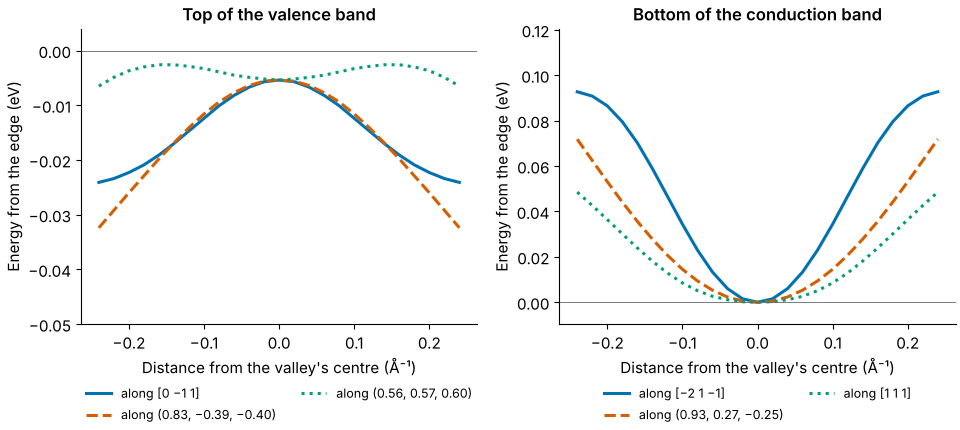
The interpolated bands of Th4Sc2Pd2O13 (F2) near each edge, in r²SCAN, along the three principal axes of that side's conductivity. Thick lines are the band at the edge, and thin ones any of the next three that come into view. The two panels have their own scales.

The band at the holes' edge, in eV from that edge, through k = (0.5, 0.5, 0.5):

| Distance (Å⁻¹) | Along [0 −1 1] | Along (0.83, −0.39, −0.40) | Along (0.56, 0.57, 0.60) |
| --- | --- | --- | --- |
| −0.24 | −0.0241 | −0.0324 | −0.0065 |
| −0.22 | −0.0234 | −0.0292 | −0.0049 |
| −0.20 | −0.0223 | −0.0260 | −0.0037 |
| −0.18 | −0.0209 | −0.0229 | −0.0030 |
| −0.16 | −0.0191 | −0.0198 | −0.0026 |
| −0.14 | −0.0170 | −0.0169 | −0.0026 |
| −0.12 | −0.0147 | −0.0141 | −0.0029 |
| −0.10 | −0.0124 | −0.0116 | −0.0033 |
| −0.08 | −0.0101 | −0.0094 | −0.0039 |
| −0.06 | −0.0082 | −0.0077 | −0.0045 |
| −0.04 | −0.0067 | −0.0064 | −0.0049 |
| −0.02 | −0.0057 | −0.0056 | −0.0052 |
| 0.00 | −0.0054 | −0.0054 | −0.0054 |
| 0.02 | −0.0057 | −0.0056 | −0.0052 |
| 0.04 | −0.0067 | −0.0064 | −0.0049 |
| 0.06 | −0.0082 | −0.0077 | −0.0045 |
| 0.08 | −0.0101 | −0.0094 | −0.0039 |
| 0.10 | −0.0124 | −0.0116 | −0.0033 |
| 0.12 | −0.0147 | −0.0141 | −0.0029 |
| 0.14 | −0.0170 | −0.0169 | −0.0026 |
| 0.16 | −0.0191 | −0.0198 | −0.0026 |
| 0.18 | −0.0209 | −0.0229 | −0.0030 |
| 0.20 | −0.0223 | −0.0260 | −0.0037 |
| 0.22 | −0.0234 | −0.0292 | −0.0049 |
| 0.24 | −0.0241 | −0.0324 | −0.0065 |

Its rise is its mean move away from the gap at ±0.04 Å⁻¹, and a parabola has m/mₑ = 3.81 eV Å² × k² over that rise. These masses are the fitted series' at this one point, and the next section's average over all the warm carriers. A rise that is smaller than the fit's miss of 1.3 meV gives only a rough one.

| Along | Rise (meV) | Mass (mₑ) |
| --- | --- | --- |
| [0 −1 1] | 1.30 | 4.7 |
| (0.83, −0.39, −0.40) | 1.00 | 6.1 |
| (0.56, 0.57, 0.60) | −0.50 | bends towards the gap |

The band at the electrons' edge, in eV from that edge, through k = (0, 0.5, 0.5):

| Distance (Å⁻¹) | Along [−2 1 −1] | Along (0.93, 0.27, −0.25) | Along [1 1 1] |
| --- | --- | --- | --- |
| −0.24 | 0.0927 | 0.0718 | 0.0485 |
| −0.22 | 0.0908 | 0.0624 | 0.0426 |
| −0.20 | 0.0865 | 0.0531 | 0.0364 |
| −0.18 | 0.0795 | 0.0441 | 0.0301 |
| −0.16 | 0.0702 | 0.0356 | 0.0239 |
| −0.14 | 0.0589 | 0.0278 | 0.0181 |
| −0.12 | 0.0467 | 0.0207 | 0.0129 |
| −0.10 | 0.0344 | 0.0145 | 0.0085 |
| −0.08 | 0.0230 | 0.0094 | 0.0051 |
| −0.06 | 0.0133 | 0.0053 | 0.0026 |
| −0.04 | 0.0060 | 0.0023 | 0.0011 |
| −0.02 | 0.0015 | 0.0005 | 0.0002 |
| 0.00 | 0.0000 | 0.0000 | 0.0000 |
| 0.02 | 0.0015 | 0.0005 | 0.0002 |
| 0.04 | 0.0060 | 0.0023 | 0.0011 |
| 0.06 | 0.0133 | 0.0053 | 0.0026 |
| 0.08 | 0.0230 | 0.0094 | 0.0051 |
| 0.10 | 0.0344 | 0.0145 | 0.0085 |
| 0.12 | 0.0467 | 0.0207 | 0.0129 |
| 0.14 | 0.0589 | 0.0278 | 0.0181 |
| 0.16 | 0.0702 | 0.0356 | 0.0239 |
| 0.18 | 0.0795 | 0.0441 | 0.0301 |
| 0.20 | 0.0865 | 0.0531 | 0.0364 |
| 0.22 | 0.0908 | 0.0624 | 0.0426 |
| 0.24 | 0.0927 | 0.0718 | 0.0485 |

Its rises and masses are found in the same way. A rise that is smaller than the fit's miss gives only a rough mass.

| Along | Rise (meV) | Mass (mₑ) |
| --- | --- | --- |
| [−2 1 −1] | 6.00 | 1.0 |
| (0.93, 0.27, −0.25) | 2.30 | 2.7 |
| [1 1 1] | 1.10 | 5.5 |

### Effective masses

The mass that counts for conduction averages over every valley and band that the carriers occupy. With one time τ between collisions, σ = ne²τ/m, so the calculated σ/τ and n give the tensor 1/m without any knowledge of τ.

For holes at 300 K, BoltzTraP2 returned these densities and conductivities, with σ/τ in 10¹⁶ S/(m s):

| Fermi level into the band (eV) | Holes per cm³ | xx | xy | xz | yy | yz | zz |
| --- | --- | --- | --- | --- | --- | --- | --- |
| −0.290 | 1.26×10¹⁶ | 0.0012 | −0.0001 | −0.0001 | 0.0027 | −0.0016 | 0.0026 |
| −0.270 | 2.72×10¹⁶ | 0.0026 | −0.0002 | −0.0002 | 0.0059 | −0.0034 | 0.0056 |
| −0.250 | 5.90×10¹⁶ | 0.0056 | −0.0004 | −0.0005 | 0.0128 | −0.0073 | 0.0121 |
| −0.230 | 1.28×10¹⁷ | 0.0122 | −0.0008 | −0.0011 | 0.0277 | −0.0158 | 0.0262 |
| −0.210 | 2.77×10¹⁷ | 0.0264 | −0.0017 | −0.0023 | 0.0600 | −0.0343 | 0.0569 |
| −0.190 | 6.01×10¹⁷ | 0.0572 | −0.0037 | −0.0051 | 0.1301 | −0.0744 | 0.1233 |
| −0.170 | 1.30×10¹⁸ | 0.1240 | −0.0080 | −0.0110 | 0.2818 | −0.1611 | 0.2671 |
| −0.150 | 2.82×10¹⁸ | 0.2685 | −0.0173 | −0.0237 | 0.6103 | −0.3490 | 0.5784 |
| −0.130 | 6.11×10¹⁸ | 0.5806 | −0.0374 | −0.0512 | 1.3202 | −0.7550 | 1.2511 |
| −0.110 | 1.32×10¹⁹ | 1.2521 | −0.0809 | −0.1100 | 2.8492 | −1.6298 | 2.6993 |
| −0.090 | 2.84×10¹⁹ | 2.6841 | −0.1745 | −0.2335 | 6.1184 | −3.5015 | 5.7928 |
| −0.070 | 6.08×10¹⁹ | 5.6825 | −0.3742 | −0.4840 | 12.9998 | −7.4475 | 12.2912 |

Between those rows, the 1.0×10¹⁷ holes per cm³ of a net doping of 10¹⁷ have this σ/τ, in the same unit:

```
    0.009523    -0.000612    -0.000844
   -0.000612     0.021640    -0.012372
   -0.000844    -0.012372     0.020512
```

Dividing by ne²/mₑ = 0.2818, also in that unit, gives 1/m in 1/mₑ:

```
    0.03379    -0.00217    -0.00299
   -0.00217     0.07679    -0.04391
   -0.00299    -0.04391     0.07279
```

Its principal masses are 8.4 along [0 1 −1], 28 along (0.83, −0.39, −0.40) and over 30 along (0.56, 0.57, 0.60). The conductivity mass of grains side by side is their harmonic mean, 16.4 mₑ. The Fermi level lies 0.236 eV from the edge, inside the gap, where one parabolic band of free electrons would hold 2.68×10¹⁵ per cm³. The density-of-states mass is therefore (1.00×10¹⁷/2.68×10¹⁵)^(2/3) = 11.2 mₑ.

With four different tenths of the k-points left out of the fit, though never the two at the edges, the conductivity mass is 16.57, 16.81, 16.78 and 16.71. Its largest change, 0.45 mₑ, is taken as the error from the sampling.

For electrons at 300 K, BoltzTraP2 returned these densities and conductivities, with σ/τ in 10¹⁶ S/(m s):

| Fermi level into the band (eV) | Electrons per cm³ | xx | xy | xz | yy | yz | zz |
| --- | --- | --- | --- | --- | --- | --- | --- |
| −0.240 | 1.07×10¹⁶ | 0.0087 | −0.0017 | 0.0011 | 0.0095 | −0.0045 | 0.0071 |
| −0.220 | 2.31×10¹⁶ | 0.0188 | −0.0037 | 0.0024 | 0.0206 | −0.0099 | 0.0154 |
| −0.200 | 5.01×10¹⁶ | 0.0407 | −0.0081 | 0.0052 | 0.0448 | −0.0214 | 0.0333 |
| −0.180 | 1.09×10¹⁷ | 0.0881 | −0.0175 | 0.0112 | 0.0970 | −0.0463 | 0.0723 |
| −0.160 | 2.35×10¹⁷ | 0.1910 | −0.0379 | 0.0243 | 0.2101 | −0.1003 | 0.1565 |
| −0.140 | 5.10×10¹⁷ | 0.4136 | −0.0820 | 0.0527 | 0.4549 | −0.2171 | 0.3389 |
| −0.120 | 1.10×10¹⁸ | 0.8948 | −0.1772 | 0.1139 | 0.9836 | −0.4694 | 0.7326 |
| −0.100 | 2.38×10¹⁸ | 1.9315 | −0.3822 | 0.2455 | 2.1207 | −1.0117 | 1.5785 |
| −0.080 | 5.13×10¹⁸ | 4.1500 | −0.8191 | 0.5256 | 4.5442 | −2.1660 | 3.3782 |
| −0.060 | 1.10×10¹⁹ | 8.8295 | −1.7341 | 1.1092 | 9.6133 | −4.5744 | 7.1273 |
| −0.040 | 2.31×10¹⁹ | 18.4213 | −3.5800 | 2.2761 | 19.8189 | −9.3978 | 14.6124 |
| −0.020 | 4.71×10¹⁹ | 37.0688 | −7.0527 | 4.4311 | 38.9320 | −18.3379 | 28.3913 |
| 0.000 | 9.20×10¹⁹ | 70.3397 | −12.8516 | 7.9076 | 70.5586 | −32.8438 | 50.4261 |

Between those rows, the 1.0×10¹⁷ electrons per cm³ of a net doping of 10¹⁷ have this σ/τ, in the same unit:

```
    0.081114    -0.016080     0.010344
   -0.016080     0.089255    -0.042608
    0.010344    -0.042608     0.066506
```

Dividing by ne²/mₑ = 0.2818, also in that unit, gives 1/m in 1/mₑ:

```
    0.28785    -0.05706     0.03671
   -0.05706     0.31674    -0.15120
    0.03671    -0.15120     0.23601
```

Its principal masses are 2.2 along [−2 1 −1], 3.8 along (0.93, 0.27, −0.25) and 8.4 along [1 1 1]. The conductivity mass of grains side by side is their harmonic mean, 3.57 mₑ. The Fermi level lies 0.182 eV from the edge, inside the gap, where one parabolic band of free electrons would hold 2.19×10¹⁶ per cm³. The density-of-states mass is therefore (1.00×10¹⁷/2.19×10¹⁶)^(2/3) = 2.76 mₑ.

With four different tenths of the k-points left out of the fit, though never the two at the edges, the conductivity mass is 3.567, 3.796, 3.555 and 3.631. Its largest change, 0.23 mₑ, is taken as the error from the sampling. BoltzTraP2's four fits and sums, for both carriers, took 19 s on 4 CPUs (Intel Xeon @ 2.80GHz).

Hotter carriers reach further from the edge, where a band is no longer a parabola and other valleys begin:

| Carriers | T (K) | Lightest | Middle | Heaviest | Conductivity mass | Density-of-states mass |
| --- | --- | --- | --- | --- | --- | --- |
| holes | 300 | 8.42 | 27.6 | over 30 | 16.4 | 11.2 |
| holes | 600 | 15.2 | over 30 | over 30 | 29.0 | 9.59 |
| holes | 900 | 22.8 | over 30 | over 30 | over 30 | 8.84 |
| electrons | 300 | 2.18 | 3.83 | 8.36 | 3.57 | 2.76 |
| electrons | 600 | 4.85 | 6.73 | 20.8 | 7.44 | 3.06 |
| electrons | 900 | 7.58 | 10.5 | over 30 | 11.8 | 3.07 |

### The undoped crystal

A band holds carriers as N = 2(m kT/2πħ²)^(3/2) levels at its edge would, with m the density-of-states mass above. Heat then excites nᵢ = √(N_c N_v) exp(−E_g/2kT) of each kind. The gap is 2.218 + 1.879 = 4.097 eV, with the correction from the dielectric-dependent hybrid of r²SCAN, and is kept at its value for atoms at rest. Hybrids differ in how much exact exchange they mix in, and so in the gap. In the calculation of this polymorph's optics, HSE06 widens it by 3.699 − 2.214 = 1.485 eV. That would multiply nᵢ at 300 K by exp((1.879 − 1.485) eV/2kT), which is about 2000, and shows how uncertain nᵢ is.

| T (K) | N_c (per cm³) | N_v (per cm³) | E_g/2kT | nᵢ (per cm³) | Fermi level above the valence top (eV) |
| --- | --- | --- | --- | --- | --- |
| 300 | 1.15×10²⁰ | 9.35×10²⁰ | 79.24 | 1.26×10⁻¹⁴ | 2.076 |
| 600 | 3.80×10²⁰ | 2.11×10²¹ | 39.62 | 5560 | 2.093 |
| 900 | 7.01×10²⁰ | 3.43×10²¹ | 26.41 | 5.23×10⁹ | 2.110 |

### Limits

A mass's error bar is its largest change when a tenth of the k-points is left out of the fit. That covers the sampling alone, and not the functional or the model. Spin–orbit coupling is left out of F2-1, though heavy elements make up much of a band edge in the run that relaxed the cell, so that side's mass is uncertain. No Boltzmann mobility is given for holes. The holes' conductivity mass is over 3 electron masses, so they would go only about an atomic spacing between collisions, and band transport doesn't describe them. No Boltzmann mobility is given for electrons. The electrons' conductivity mass is over 3 electron masses, so they would go only about an atomic spacing between collisions, and band transport doesn't describe them. Whether the crystal can be doped is a question for its defects.

## Thermoelectric transport in Th4Sc2Pd2O13 (F2)

The bands are VASP's, in r²SCAN, with a Hubbard U where the polymorph has one.

The values are those of state F2-1, which stands for the polymorph. The bands, and any rates of scattering, are those of the calculation of the carriers.

### From the bands alone

The Seebeck coefficient S is the mean entropy that a carrier takes with it, over its charge. It depends on how the time between collisions changes with energy, and not on its size, so with few carriers, all of one kind, the bands nearly settle it. Rigid bands are filled to each doping. Two simple models show how much it hangs on the scattering: one time for all carriers, and a rate in proportion to the density of states, as sound waves give. σ/τ is the conductivity for each second of that one time. A mean S is tr(σS)/tr σ, in which each direction counts by its conductivity, so off-diagonal terms can put it outside the three entries shown. The second model's rate can turn the sign of S, which is that model's doing and no prediction. Where heat excites about as many carriers as the doping gives, electrons and holes cancel in S, which then hangs on the gap and on the ratio of their times.

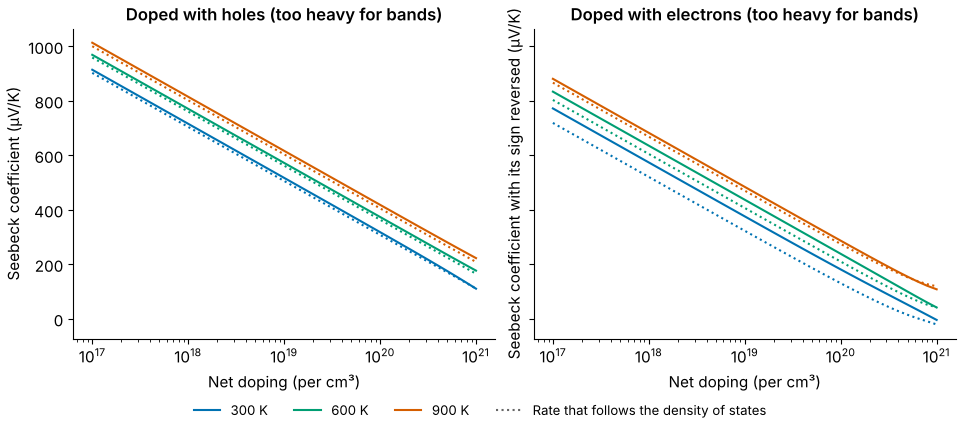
The Seebeck coefficient of Th4Sc2Pd2O13 (F2) from its bands alone, for grains side by side. Solid lines give every carrier the same time between collisions, and dotted ones a rate of scattering in proportion to the density of states. Where the carriers are too heavy for bands, the values are only formal.

With holes, which are too heavy for band transport, so that these are formal values, BoltzTraP2's sums give the following, with S in μV/K:

| T (K) | Net doping per cm³ | Fermi level into the band (eV) | S xx | S yy | S zz | Mean S | Mean S in the second model | σ/τ (S/(m s)) |
| --- | --- | --- | --- | --- | --- | --- | --- | --- |
| 300 | 10¹⁷ | −0.236 | +911 | +919 | +906 | +914 | +903 | 1.72×10¹⁴ |
| 300 | 3×10¹⁷ | −0.208 | +816 | +824 | +811 | +820 | +808 | 5.17×10¹⁴ |
| 300 | 10¹⁸ | −0.177 | +712 | +721 | +707 | +716 | +705 | 1.72×10¹⁵ |
| 300 | 3×10¹⁸ | −0.148 | +618 | +626 | +613 | +621 | +610 | 5.16×10¹⁵ |
| 300 | 10¹⁹ | −0.117 | +514 | +522 | +509 | +518 | +506 | 1.72×10¹⁶ |
| 300 | 3×10¹⁹ | −0.089 | +419 | +427 | +414 | +423 | +412 | 5.13×10¹⁶ |
| 300 | 10²⁰ | −0.057 | +315 | +323 | +309 | +318 | +308 | 1.68×10¹⁷ |
| 300 | 3×10²⁰ | −0.026 | +220 | +227 | +212 | +222 | +214 | 4.81×10¹⁷ |
| 300 | 10²¹ | +0.013 | +118 | +116 | +99 | +111 | +111 | 1.33×10¹⁸ |
| 600 | 10¹⁷ | −0.515 | +995 | +971 | +957 | +969 | +959 | 9.70×10¹³ |
| 600 | 3×10¹⁷ | −0.458 | +900 | +877 | +862 | +875 | +865 | 2.91×10¹⁴ |
| 600 | 10¹⁸ | −0.396 | +796 | +773 | +758 | +771 | +761 | 9.70×10¹⁴ |
| 600 | 3×10¹⁸ | −0.339 | +702 | +678 | +664 | +676 | +666 | 2.91×10¹⁵ |
| 600 | 10¹⁹ | −0.277 | +598 | +574 | +560 | +572 | +562 | 9.69×10¹⁵ |
| 600 | 3×10¹⁹ | −0.220 | +503 | +480 | +465 | +478 | +468 | 2.90×10¹⁶ |
| 600 | 10²⁰ | −0.157 | +400 | +376 | +361 | +374 | +364 | 9.55×10¹⁶ |
| 600 | 3×10²⁰ | −0.098 | +307 | +281 | +267 | +279 | +269 | 2.77×10¹⁷ |
| 600 | 10²¹ | −0.027 | +209 | +178 | +163 | +177 | +166 | 8.23×10¹⁷ |
| 900 | 10¹⁷ | −0.810 | +1046 | +1012 | +1002 | +1014 | +1001 | 6.74×10¹³ |
| 900 | 3×10¹⁷ | −0.725 | +951 | +917 | +908 | +919 | +906 | 2.02×10¹⁴ |
| 900 | 10¹⁸ | −0.631 | +847 | +814 | +804 | +815 | +802 | 6.74×10¹⁴ |
| 900 | 3×10¹⁸ | −0.546 | +753 | +719 | +709 | +721 | +708 | 2.02×10¹⁵ |
| 900 | 10¹⁹ | −0.453 | +649 | +615 | +605 | +617 | +604 | 6.74×10¹⁵ |
| 900 | 3×10¹⁹ | −0.367 | +555 | +521 | +511 | +522 | +509 | 2.02×10¹⁶ |
| 900 | 10²⁰ | −0.273 | +451 | +417 | +407 | +419 | +406 | 6.67×10¹⁶ |
| 900 | 3×10²⁰ | −0.186 | +357 | +323 | +313 | +324 | +311 | 1.96×10¹⁷ |
| 900 | 10²¹ | −0.085 | +257 | +220 | +212 | +223 | +209 | 6.07×10¹⁷ |

With four different tenths of the k-points left out of the fit, the mean S at 300 K and 10¹⁹ holes per cm³ is +517.2, +515.9, +517.5 and +516.9.

With electrons, which are too heavy for band transport, so that these are formal values, BoltzTraP2's sums give the following, with S in μV/K:

| T (K) | Net doping per cm³ | Fermi level into the band (eV) | S xx | S yy | S zz | Mean S | Mean S in the second model | σ/τ (S/(m s)) |
| --- | --- | --- | --- | --- | --- | --- | --- | --- |
| 300 | 10¹⁷ | −0.182 | −809 | −765 | −744 | −772 | −719 | 7.90×10¹⁴ |
| 300 | 3×10¹⁷ | −0.154 | −714 | −670 | −649 | −678 | −625 | 2.37×10¹⁵ |
| 300 | 10¹⁸ | −0.123 | −611 | −566 | −545 | −574 | −521 | 7.89×10¹⁵ |
| 300 | 3×10¹⁸ | −0.094 | −516 | −472 | −451 | −480 | −426 | 2.36×10¹⁶ |
| 300 | 10¹⁹ | −0.062 | −413 | −368 | −347 | −376 | −323 | 7.78×10¹⁶ |
| 300 | 3×10¹⁹ | −0.033 | −320 | −274 | −252 | −282 | −230 | 2.27×10¹⁷ |
| 300 | 10²⁰ | +0.003 | −221 | −171 | −147 | −181 | −131 | 6.84×10¹⁷ |
| 300 | 3×10²⁰ | +0.042 | −134 | −76 | −47 | −92 | −47 | 1.58×10¹⁸ |
| 300 | 10²¹ | +0.107 | −28 | +34 | +92 | +4 | +21 | 2.35×10¹⁸ |
| 600 | 10¹⁷ | −0.426 | −859 | −822 | −804 | −834 | −804 | 3.79×10¹⁴ |
| 600 | 3×10¹⁷ | −0.369 | −765 | −727 | −710 | −739 | −709 | 1.14×10¹⁵ |
| 600 | 10¹⁸ | −0.307 | −661 | −623 | −606 | −636 | −605 | 3.78×10¹⁵ |
| 600 | 3×10¹⁸ | −0.250 | −566 | −529 | −511 | −541 | −511 | 1.13×10¹⁶ |
| 600 | 10¹⁹ | −0.188 | −462 | −425 | −407 | −437 | −407 | 3.75×10¹⁶ |
| 600 | 3×10¹⁹ | −0.130 | −368 | −330 | −313 | −343 | −313 | 1.11×10¹⁷ |
| 600 | 10²⁰ | −0.065 | −263 | −226 | −208 | −239 | −210 | 3.48×10¹⁷ |
| 600 | 3×10²⁰ | 0.000 | −166 | −129 | −112 | −144 | −120 | 8.84×10¹⁷ |
| 600 | 10²¹ | +0.090 | −48 | −27 | −27 | −42 | −42 | 1.70×10¹⁸ |
| 900 | 10¹⁷ | −0.687 | −880 | −872 | −874 | −881 | −867 | 2.39×10¹⁴ |
| 900 | 3×10¹⁷ | −0.602 | −786 | −778 | −780 | −786 | −772 | 7.18×10¹⁴ |
| 900 | 10¹⁸ | −0.508 | −682 | −674 | −676 | −683 | −669 | 2.39×10¹⁵ |
| 900 | 3×10¹⁸ | −0.423 | −587 | −579 | −581 | −588 | −574 | 7.16×10¹⁵ |
| 900 | 10¹⁹ | −0.329 | −483 | −475 | −478 | −484 | −470 | 2.38×10¹⁶ |
| 900 | 3×10¹⁹ | −0.243 | −388 | −381 | −384 | −390 | −376 | 7.05×10¹⁶ |
| 900 | 10²⁰ | −0.147 | −283 | −278 | −283 | −287 | −275 | 2.26×10¹⁷ |
| 900 | 3×10²⁰ | −0.055 | −186 | −186 | −197 | −195 | −188 | 6.07×10¹⁷ |
| 900 | 10²¹ | +0.066 | −70 | −101 | −145 | −108 | −119 | 1.42×10¹⁸ |

With four different tenths of the k-points left out of the fit, the mean S at 300 K and 10¹⁹ electrons per cm³ is −375.7, −379.6, −375.5 and −376.6.

### Limits

The error bar on a Seebeck coefficient from the bands alone is its largest change when a tenth of the k-points is left out of the fit. That covers the sampling alone, and not the functional or the model. Spin–orbit coupling is left out of F2-1, though heavy elements make up much of a band edge in the run that relaxed the cell, so that side's mass is uncertain. No power factor is given for holes. The holes' conductivity mass is over 3 electron masses, so they would go only about an atomic spacing between collisions, and band transport doesn't describe them. No power factor is given for electrons. The electrons' conductivity mass is over 3 electron masses, so they would go only about an atomic spacing between collisions, and band transport doesn't describe them. The holes are so heavy that they may hop, and the Seebeck coefficient of a band then doesn't apply. The electrons are so heavy that they may hop, and the Seebeck coefficient of a band then doesn't apply. The bands are taken as rigid, and as they are at 0 K. Whether the crystal can be doped so far, or survives these temperatures, isn't decided here.
